# Simulated properties of Rb3Er2Cl3O12, polymorph S3

The nominal charges in Rb3Er2Cl3O12 are Rb +1, Er +3, Cl +5 and O -2. A structure search gave the polymorphs and their orderings their names. “The learned potential” is the interatomic potential of that search. Our DFT code, like VASP, is a plane-wave DFT code. These logs supplement a report on the compound, whose other calculations supply the inputs that aren't derived here.

S3, an ordered state, as relaxed in r²SCAN+rVV10 with no U, in fractional coordinates:
P1; a 6.340, b 6.608, c 19.506, α 83.7, β 87.1, γ 81.3
Rb 0.468 0.800 0.374
Rb 0.983 0.339 0.356
Rb 0.990 0.498 0.851
Rb 0.998 0.875 0.189
Rb 0.535 0.920 0.869
Rb 0.549 0.289 0.205
Er 0.978 0.476 0.047
Er 0.556 0.324 0.010
Er 0.000 0.981 0.994
Er 0.533 0.818 0.063
Cl 0.484 0.296 0.375
Cl 0.033 0.995 0.849
Cl 0.967 0.839 0.356
Cl 0.490 0.433 0.868
Cl 0.500 0.799 0.208
Cl 0.048 0.364 0.189
O 0.277 0.642 0.001
O 0.654 0.496 0.085
O 0.189 0.722 0.068
O 0.988 0.182 0.669
O 0.988 0.336 0.697
O 0.802 0.749 0.986
O 0.021 0.103 0.504
O 0.734 0.521 0.494
O 0.261 0.736 0.726
O 0.492 0.936 0.527
O 0.711 0.482 0.556
O 0.496 0.323 0.685
O 0.344 0.077 0.989
O 0.730 0.050 0.070
O 0.257 0.158 0.055
O 0.753 0.757 0.727
O 0.766 0.790 0.665
O 0.882 0.304 0.971
O 0.496 0.090 0.555
O 0.199 0.498 0.560
O 0.464 0.169 0.722
O 0.985 0.946 0.537
O 0.225 0.534 0.498
O 0.279 0.772 0.664
Rb has 1 to 4 O at 2.66–3.67 Å (uncounted ones from 3.29); Er has 6 O at 2.12–2.56 Å (uncounted ones from 2.63); O–O contacts of 1.21–1.51 Å.
By those neighbours, the Rb polyhedra share corners with one another and form isolated groups and chains; the Er polyhedra share edges with one another and form sheets; no two Cl share an anion. All the bonds between cations and anions together form isolated groups, chains and sheets.

A calculation below may use another cell or other axes, or relax the structure again.

## Magnetism of Rb3Er2Cl3O12, polymorph S3

These runs look for the magnetic ground state. They fix a Hubbard U, try several fillings of the open shells, and go on to compare spin orders where there are any to compare.

Starting structure, polymorph S3, as r²SCAN+rVV10 relaxed it
atoms  volume (Å³ an atom)
40     20.059

Our DFT code, linear response in r²SCAN+U, polymorph S3, in a first state, with U in = Er 4.0 eV, cell repeated 2×1×1
Crystal: 80 atoms, lattice volume = 1604.728 Å³
The response gave no U.

Our DFT code, linear response in r²SCAN+U, polymorph S3, in the lowest state of the search below, with U in = Er 4.0 eV, cell repeated 2×1×1
Crystal: 80 atoms, lattice volume = 1604.728 Å³
The response gave no U.

U by element, polymorph S3. The U used comes from the state before the last search, as the mean over that element's sites, and the last column is how far it moves when recalculated in that search's lowest state
element  U used (eV)  from                           change (eV)
Er       4.0          not calculated: a trial value  no usable value

Occupation-matrix control in r²SCAN+U, polymorph S3, Er with 11 electrons: 62 of 63 starts converged (its two orbital bases give 63 distinct high-spin fillings), and the lowest 10 are listed.

start                                                                        above lowest (eV an ion)  gap (eV)  moments (μB)
↑ x3 y3 z3 x(y2-z2) y(z2-x2) z(x2-y2) xyz, ↓ x3 z3 y(z2-x2) xyz              0.0000                    0.16      O |m| 0.00 to 0.58 Er |m| 2.96 to 2.96
↑ z3 xz2 yz2 z(x2-y2) xyz x(x2-3y2) y(3x2-y2), ↓ z3 yz2 x(x2-3y2) y(3x2-y2)  0.0007                    0.16      O |m| 0.00 to 0.58 Er |m| 2.96 to 2.96
↑ z3 xz2 yz2 z(x2-y2) xyz x(x2-3y2) y(3x2-y2), ↓ xz2 yz2 z(x2-y2) x(x2-3y2)  0.0087                    0.12      O |m| 0.00 to 0.58 Er |m| 2.96 to 2.96
↑ z3 xz2 yz2 z(x2-y2) xyz x(x2-3y2) y(3x2-y2), ↓ z3 z(x2-y2) xyz y(3x2-y2)   0.0099                    0.13      O |m| 0.00 to 0.58 Er |m| 2.96 to 2.96
↑ x3 y3 z3 x(y2-z2) y(z2-x2) z(x2-y2) xyz, ↓ x3 z3 x(y2-z2) z(x2-y2)         0.0184                    0.11      O |m| 0.00 to 0.58 Er |m| 2.96 to 2.96
↑ z3 xz2 yz2 z(x2-y2) xyz x(x2-3y2) y(3x2-y2), ↓ xz2 yz2 xyz y(3x2-y2)       0.0204                    0.12      O |m| 0.00 to 0.58 Er |m| 2.96 to 2.96
↑ z3 xz2 yz2 z(x2-y2) xyz x(x2-3y2) y(3x2-y2), ↓ z3 xz2 yz2 x(x2-3y2)        0.0238                    0.20      O |m| 0.00 to 0.58 Er |m| 2.96 to 2.96
↑ z3 xz2 yz2 z(x2-y2) xyz x(x2-3y2) y(3x2-y2), ↓ z3 yz2 z(x2-y2) xyz         0.0268                    0.18      O |m| 0.00 to 0.58 Er |m| 2.96 to 2.96
↑ x3 y3 z3 x(y2-z2) y(z2-x2) z(x2-y2) xyz, ↓ x3 y3 x(y2-z2) y(z2-x2)         0.0339                    0.12      O |m| 0.00 to 0.58 Er |m| 2.96 to 2.96
↑ x3 y3 z3 x(y2-z2) y(z2-x2) z(x2-y2) xyz, ↓ x3 z3 x(y2-z2) xyz              0.0350                    0.13      O |m| 0.00 to 0.58 Er |m| 2.96 to 2.96

The routes to the ground state at that U, polymorph S3. Each is named for its start, which the run is free to leave. The fillings tried have the nominal charge's count of electrons, or one within an electron of it. Where none of them beat the state that the search began with, an element's lowest filling is that state's
route                          E (eV)         gap (eV)  moments (μB)
lowest of all                  -88211.58732   0.162     O |m| 0.00 to 0.58 Er +2.96,+2.96,+2.96,+2.96
each element's lowest filling  -88211.55074   0.118     O |m| 0.00 to 0.58 Er +2.96,+2.96,+2.96,+2.96
Our code's search              -88211.10991   0.098     O |m| 0.00 to 0.58 Er -2.96,+2.96,+2.96,+2.96
U-ramping                      not converged            none

Unlike fillings after relaxation of the cell and atoms in r²SCAN+U+D4, polymorph S3. The spin orders are calculated on filling 2
state      atoms  volume (Å³ an atom)  space group  E (eV)        gap (eV)  moments (μB)
filling 1  40     20.512               P1           -88213.08947  0.025     O |m| 0.00 to 0.58 Er +2.96,-2.96,+2.97,+2.97
filling 2  40     20.501               P1           -88213.53495  0.195     O |m| 0.00 to 0.58 Er +2.96,+2.96,+2.97,+2.96

The same in HSE06+D4, polymorph S3
state      E (eV)        gap (eV)  moments (μB)
filling 2  -88059.96242  1.535     O |m| 0.00 to 0.58 Er -0.99,+2.96,+2.96,+2.96
filling 1  -88061.39811  1.082     O |m| 0.00 to 0.58 Er +2.95,-2.96,+2.96,+2.96

The primitive cell to which the supercells and wavevectors below refer, and its spins, polymorph S3
a =   6.3782   0.0080  -0.0241  (Å; length 6.378)
b =   0.9772   6.5890  -0.0265  (Å; length 6.661)
c =   0.9301   2.0356  19.5059  (Å; length 19.634)
element  fractional position   moment (μB)
O        0.9854 0.1844 0.6681  +0.57
O        0.0237 0.1105 0.5100  -0.56
O        0.7378 0.5337 0.4991  -0.56
O        0.2272 0.7296 0.7163  +0.57
O        0.4998 0.9521 0.5255  -0.56
O        0.5139 0.3335 0.6922  +0.58
O        0.7278 0.7406 0.7233  +0.56
O        0.2217 0.4701 0.5590  +0.56
Er       0.9748 0.4743 0.0463  +2.96
Er       0.5502 0.3213 0.0097  +2.96
Er       0.9949 0.9796 0.9934  +2.96
Er       0.5300 0.8150 0.0625  +2.96

Collinear spin orders in r²SCAN+U, polymorph S3, with the occupation matrices held (which in tests changed such energies by up to about a third), with each oxygen molecule as one spin at its centre: the lowest 14 of 33, each against parallel spins in its own supercell (rows of the matrix on the primitive cell)
supercell    spins                     above parallel (meV a primitive cell)  gap (eV)
100/010/001  uuududddudud              -93.076                                0.26
100/011/002  uduudddduddddudduduuduuu  -80.566                                0.24
100/010/001  uuuddudddddd              -76.860                                0.18
100/010/001  uuudududdddd              -75.703                                0.15
100/010/001  uddduddududu              -75.276                                0.19
100/010/001  uuuudddduudd              -74.984                                0.19
100/010/001  uuuuduudduud              -74.443                                0.17
100/010/001  udduuuuuduud              -69.533                                0.17
100/010/001  udduudduuuuu              -68.154                                0.20
100/010/001  uudddduuuuuu              -68.011                                0.20
100/011/002  uduuuddduddududdduuududu  -67.772                                0.25
100/010/001  uuddudduduud              -67.746                                0.22
100/010/001  uduudddddduu              -65.717                                0.17
100/010/001  uuuddduddddd              -61.271                                0.17

The order that is called the lowest from here on, polymorph S3
uuududddudud in 100/010/001

Orders of polymorph S3 that are left out of that ranking and of the fit
supercell    spins                     above parallel (meV a primitive cell)  why
100/010/001  dduddududduu              451.629                                It lies far off the others' fit, as when an f shell's orbitals turn.
100/010/001  uuuuuddudddd              433.901                                It lies far off the others' fit, as when an f shell's orbitals turn.
100/010/001  uddududuuuuu              431.539                                It lies far off the others' fit, as when an f shell's orbitals turn.
100/010/001  uddudddududu              422.989                                It lies far off the others' fit, as when an f shell's orbitals turn.
100/011/002  uduudddddddddudduuuudddd  169.341                                It lies far off the others' fit, as when an f shell's orbitals turn.

The lowest order after its own relaxation in r²SCAN+U+D4, polymorph S3
state         atoms  volume (Å³ an atom)  space group  E (eV)        gap (eV)  moments (μB)
lowest order  40     20.478               P1           -88213.53835  0.269     O |m| 0.00 to 0.58 Er +2.96,-2.96,+2.97,-2.96



Our DFT code, the run with spin–orbit coupling, polymorph S3. Fully relativistic potentials give this energy a zero of its own.
r²SCAN+U gives a shell that isn't half full too little orbital moment, in an f shell by several times, so its orbital and total moments here are unreliable
Magnetization: |M| = 7.9209 μB,  M = (+7.9209, -0.0004, +0.0001) μB
E sigma→0 (E₀):  -88096.223229 eV
--- Hubbard shell moments (per corrected site; Tr N in electrons; μ in μ_B) ---
  shell 0 (Er): Tr N=11.0013  μ_S=(+2.8999, +0.0001, -0.0001)  μ_L=(+0.9755, +0.0021, -0.0023)  μ=(+3.8753, +0.0022, -0.0024)
  shell 1 (Er): Tr N=11.0011  μ_S=(-2.9001, -0.0001, +0.0002)  μ_L=(-0.9758, -0.0021, +0.0026)  μ=(-3.8758, -0.0021, +0.0028)
  shell 2 (Er): Tr N=10.9992  μ_S=(+2.9026, -0.0002, +0.0003)  μ_L=(+0.9739, -0.0047, +0.0058)  μ=(+3.8765, -0.0048, +0.0061)
  shell 3 (Er): Tr N=10.9996  μ_S=(+2.9023, -0.0002, +0.0003)  μ_L=(+0.9739, -0.0048, +0.0058)  μ=(+3.8762, -0.0050, +0.0061)

Our DFT code, high-frequency dielectric response in HSE06, polymorph S3
The run left the spins that it started with, so it sets no share of exact exchange, and the final method is HSE06+D4.

Our DFT code, HSE06+D4, polymorph S3: the lowest order once more, with slower mixing and whole bands filled, since none of the final hybrid runs ended in it. It is on the structure that r²SCAN+U+D4 relaxed, at 500 eV and on a 2×2×1 k-mesh
Crystal: 40 atoms, lattice volume = 819.128 Å³
Magnetization: 0.0000 μB (164.0000 up, 164.0000 down)
Absolute magnetization: 28.4611 μB (∫|ρ↑−ρ↓|, with the PAW one-centre terms)
E sigma→0 (E₀):  -88061.473950 eV
gap on that mesh (eV): 1.642
element  moment in r²SCAN+U (μB)  in HSE06 (μB)
O        +0.57                    +0.57
O        +0.56                    +0.56
O        +0.56                    +0.56
O        +0.56                    +0.56
O        -0.57                    -0.57
O        +0.56                    +0.56
O        +0.57                    +0.57
O        -0.58                    -0.57
O        -0.56                    -0.55
O        -0.58                    -0.57
O        +0.57                    +0.57
O        -0.56                    -0.56
O        -0.56                    -0.56
O        +0.58                    +0.57
O        -0.57                    -0.57
O        -0.56                    -0.56
Er       +2.96                    +2.95
Er       -2.96                    -2.96
Er       +2.96                    +2.96
Er       -2.96                    -2.96
this energy is below that of the earlier row "HSE06+D4, lowest order", so that run had converged to an excited state, and isn't the hybrid's ground state

### Limits

An order is the lowest only among the collinear ones that were tried, and on the one state of the open shells that they started from. Any temperature is for classical spins with fitted couplings. For an open f shell that isn't half filled, those leave out the shell's large anisotropy, and the temperature is no prediction.

## Charges and bonding of Rb3Er2Cl3O12 in polymorph S3

It is one ordered structure, in space group P1.

Bader's analysis divides space at the surfaces across which the electron density has no gradient, so that each nucleus has a basin. The basins were found in the density of all electrons, rebuilt from the projector-augmented waves, with the weights of Yu and Trinkle in critic2. The smooth valence density was then added up in them, since a grid can't resolve the cusps at the nuclei.

The cell has 40 atoms, and these vectors in Å, which fix the axes x, y and z and all fractional coordinates: a₁ = (6.3399, 0.0168, -0.0058); a₂ = (0.9805, 6.5344, -0.0095); a₃ = (0.9827, 2.0613, 19.3719). The 4f electrons of Er are kept in the core, so their levels, moments and transitions are left out. The density is that of r²SCAN+rVV10 in VASP at 600 eV, on a 4×4×2 mesh of k-points, and is tabulated on a grid of 96×96×288 points. No Hubbard U is added. The spins are parallel, as in the relaxation, which need not be the lowest order.

```
       N       E                     dE             d eps       ncg     rms          rms(c)
DAV:   1    -0.466902769474E+03   -0.46690E+03   -0.29711E-03 30450   0.213E-01    0.204E-01
DAV:   2    -0.466902778093E+03   -0.86191E-05   -0.12270E-04 16410   0.511E-02    0.183E-01
DAV:   3    -0.466902766841E+03    0.11252E-04   -0.96118E-05 16245   0.630E-02    0.247E-01
DAV:   4    -0.466902770417E+03   -0.35763E-05   -0.26801E-05 14205   0.468E-02    0.115E-01
DAV:   5    -0.466902770164E+03    0.25278E-06   -0.11268E-05 13245   0.327E-02
   1 F= -.46690277E+03 E0= -.46690270E+03  d E =-.145471E-03  mag=    15.9990
```

This is critic2's table, with the atoms in order of atomic number. Volumes are in bohr³, each of 0.14818 Å³. The last column has the valence electrons in each basin, and the columns cp, ncp and mult, which label the sites, aren't used. Nor are Pop and Lap, the sums of the whole density and its Laplacian, which the cusps spoil.

```
* Integrated atomic properties
# Integrable properties 1 to 4
# Id   cp   ncp   Name  Z   mult     Volume            Pop             Lap          electrons
  1    1    1      O    8   --   9.37671992E+01  8.72290110E+00  1.07479059E-01  6.75320931E+00
  2    2    2      O    8   --   9.52640627E+01  9.32072455E+00  2.36121395E-01  7.31718618E+00
  3    3    3      O    8   --   8.38874798E+01  8.75839149E+00 -1.12609254E+00  6.76445832E+00
  4    4    4      O    8   --   1.14520252E+02  7.96445259E+00 -2.12298606E-02  5.99088000E+00
  5    5    5      O    8   --   1.13512042E+02  8.03245905E+00  5.08737985E-01  6.01697362E+00
  6    6    6      O    8   --   1.02368192E+02  9.59509739E+00 -4.74871851E-01  7.34742617E+00
  7    7    7      O    8   --   1.13175680E+02  8.15123207E+00  8.83729762E-02  6.02407627E+00
  8    8    8      O    8   --   1.06998063E+02  7.99818987E+00  6.93362322E-03  6.02791695E+00
  9    9    9      O    8   --   1.08795780E+02  8.04475508E+00 -3.02545108E-01  6.01214494E+00
  10   10   10     O    8   --   1.11884798E+02  8.08196086E+00 -3.19469390E-01  6.02118299E+00
  11   11   11     O    8   --   1.11765099E+02  7.98426898E+00 -1.05195862E-01  5.99084907E+00
  12   12   12     O    8   --   1.12522782E+02  7.96661973E+00  4.84000112E-02  5.99046014E+00
  13   13   13     O    8   --   8.36845136E+01  8.78111893E+00 -8.14723166E-01  6.76579785E+00
  14   14   14     O    8   --   1.02511038E+02  9.40776108E+00 -2.08521457E-01  7.34697610E+00
  15   15   15     O    8   --   9.41465541E+01  8.82336531E+00  1.92063908E-01  6.75164917E+00
  16   16   16     O    8   --   1.08271041E+02  8.02625560E+00 -3.85198835E-02  6.03299251E+00
  17   17   17     O    8   --   1.10998681E+02  7.95057371E+00  3.57333577E-02  5.98173914E+00
  18   18   18     O    8   --   9.44786718E+01  9.37081317E+00  4.32542774E-01  7.31556438E+00
  19   19   19     O    8   --   1.13185782E+02  7.96030675E+00 -8.93023199E-02  5.98639282E+00
  20   20   20     O    8   --   1.10176717E+02  8.04071132E+00  4.93673589E-02  6.00772624E+00
  21   21   21     O    8   --   1.13476968E+02  8.00803217E+00  3.92104977E-01  6.02022435E+00
  22   22   22     O    8   --   1.11341365E+02  7.95882868E+00  2.78675047E-02  5.98596951E+00
  23   23   23     O    8   --   1.08117398E+02  7.97708709E+00 -1.15986509E-02  6.01683024E+00
  24   24   24     O    8   --   1.10713481E+02  8.07249512E+00  4.16609372E-02  6.01115645E+00
  25   25   25     Cl   17  --   2.57066215E+02  1.74147288E+01 -8.84841562E-01  7.82609531E+00
  26   26   26     Cl   17  --   2.30097056E+02  1.72662977E+01 -2.70147686E+00  7.79554181E+00
  27   27   27     Cl   17  --   2.62129157E+02  1.73451407E+01  2.25858611E-01  7.83763177E+00
  28   28   28     Cl   17  --   2.29526529E+02  1.78270156E+01  1.72461995E+00  7.79217005E+00
  29   29   29     Cl   17  --   2.33627587E+02  1.85235299E+01 -6.11861674E-01  7.81434570E+00
  30   30   30     Cl   17  --   2.27726914E+02  1.74550299E+01  2.26294437E-01  7.80344705E+00
  31   31   31     Rb   37  --   1.88749838E+02  3.79170824E+01  1.83636629E+00  8.13499526E+00
  32   32   32     Rb   37  --   1.92212526E+02  3.45312642E+01 -3.55922062E-02  8.13732106E+00
  33   33   33     Rb   37  --   1.76803077E+02  4.39099306E+01  8.07292802E-01  8.13685902E+00
  34   34   34     Rb   37  --   1.73424967E+02  3.49770690E+01  5.72861211E-01  8.15077969E+00
  35   35   35     Rb   37  --   1.73204567E+02  3.47282937E+01 -7.73164276E-01  8.13594090E+00
  36   36   36     Rb   37  --   1.80669914E+02  3.55146124E+01 -5.95358454E-01  8.15231291E+00
  37   37   37     Er   68  --   9.17769648E+01  6.24654599E+01 -5.22189369E-01  6.95632742E+00
  38   38   38     Er   68  --   9.15534092E+01  6.51286582E+01 -1.21365140E+00  6.95507551E+00
  39   39   39     Er   68  --   8.82178175E+01  6.69093539E+01  2.35404083E+00  6.94544944E+00
  40   40   40     Er   68  --   8.82701378E+01  6.39120170E+01  9.35485889E-01  6.94592429E+00
------------------------------------------------------------------------------------------------
  Sum                            5.41462032E+03  7.86823886E+02 -6.37601083E-13  2.76000000E+02
```

critic2 took 6.2 s, reading the grids included, with 16 threads (AMD EPYC).

The basins hold 276.000 of the cell's 276 valence electrons, and fill 802.36 of its 802.36 Å³. An atom's charge is the valence count that the calculation gives it, less the electrons N in its basin. Its radius is that of a sphere of the basin's volume.

The moments are sums of VASP's spin density in soft-edged spheres round the atoms, as large as can be without overlapping (radii O 0.55 Å). They miss the spin between the spheres, so they can lie below VASP's projected moments.

| Site | Atoms | Fractional position | Valence | N | Charge (e) | Volume (Å³) | Radius (Å) | Moment in a sphere (μB) |
| --- | --- | --- | --- | --- | --- | --- | --- | --- |
| Rb1 | 1 | 0.468 0.800 0.374 | 9 | 8.135 | +0.865 | 27.97 | 1.88 | 0.00 |
| Rb2 | 1 | 0.983 0.339 0.356 | 9 | 8.137 | +0.863 | 28.48 | 1.89 | 0.00 |
| Rb3 | 1 | 0.990 0.498 0.851 | 9 | 8.137 | +0.863 | 26.20 | 1.84 | 0.00 |
| Rb4 | 1 | 0.998 0.875 0.189 | 9 | 8.151 | +0.849 | 25.70 | 1.83 | 0.00 |
| Rb5 | 1 | 0.535 0.920 0.869 | 9 | 8.136 | +0.864 | 25.67 | 1.83 | 0.00 |
| Rb6 | 1 | 0.549 0.289 0.205 | 9 | 8.152 | +0.848 | 26.77 | 1.86 | 0.00 |
| Er1 | 1 | 0.978 0.476 0.047 | 9 | 6.956 | +2.044 | 13.60 | 1.48 | 0.00 |
| Er2 | 1 | 0.556 0.324 0.010 | 9 | 6.955 | +2.045 | 13.57 | 1.48 | 0.00 |
| Er3 | 1 | 0.000 0.981 0.994 | 9 | 6.945 | +2.055 | 13.07 | 1.46 | 0.00 |
| Er4 | 1 | 0.533 0.818 0.063 | 9 | 6.946 | +2.054 | 13.08 | 1.46 | 0.00 |
| Cl1 | 1 | 0.484 0.296 0.375 | 7 | 7.826 | -0.826 | 38.09 | 2.09 | +0.02 |
| Cl2 | 1 | 0.033 0.995 0.849 | 7 | 7.795 | -0.795 | 34.10 | 2.01 | +0.02 |
| Cl3 | 1 | 0.967 0.839 0.356 | 7 | 7.838 | -0.838 | 38.84 | 2.10 | +0.01 |
| Cl4 | 1 | 0.490 0.433 0.868 | 7 | 7.792 | -0.792 | 34.01 | 2.01 | +0.01 |
| Cl5 | 1 | 0.500 0.799 0.208 | 7 | 7.814 | -0.814 | 34.62 | 2.02 | 0.00 |
| Cl6 | 1 | 0.048 0.364 0.189 | 7 | 7.803 | -0.803 | 33.75 | 2.00 | 0.00 |
| O1 | 1 | 0.277 0.642 0.001 | 6 | 6.753 | -0.753 | 13.89 | 1.49 | 0.00 |
| O2 | 1 | 0.654 0.496 0.085 | 6 | 7.317 | -1.317 | 14.12 | 1.50 | 0.00 |
| O3 | 1 | 0.189 0.722 0.068 | 6 | 6.764 | -0.764 | 12.43 | 1.44 | 0.00 |
| O4 | 1 | 0.988 0.182 0.669 | 6 | 5.991 | +0.009 | 16.97 | 1.59 | +0.58 |
| O5 | 1 | 0.988 0.336 0.697 | 6 | 6.017 | -0.017 | 16.82 | 1.59 | +0.58 |
| O6 | 1 | 0.802 0.749 0.986 | 6 | 7.347 | -1.347 | 15.17 | 1.54 | 0.00 |
| O7 | 1 | 0.021 0.103 0.504 | 6 | 6.024 | -0.024 | 16.77 | 1.59 | +0.57 |
| O8 | 1 | 0.734 0.521 0.494 | 6 | 6.028 | -0.028 | 15.86 | 1.56 | +0.57 |
| O9 | 1 | 0.261 0.736 0.726 | 6 | 6.012 | -0.012 | 16.12 | 1.57 | +0.58 |
| O10 | 1 | 0.492 0.936 0.527 | 6 | 6.021 | -0.021 | 16.58 | 1.58 | +0.57 |
| O11 | 1 | 0.711 0.482 0.556 | 6 | 5.991 | +0.009 | 16.56 | 1.58 | +0.58 |
| O12 | 1 | 0.496 0.323 0.685 | 6 | 5.990 | +0.010 | 16.67 | 1.58 | +0.59 |
| O13 | 1 | 0.344 0.077 0.989 | 6 | 6.766 | -0.766 | 12.40 | 1.44 | 0.00 |
| O14 | 1 | 0.730 0.050 0.070 | 6 | 7.347 | -1.347 | 15.19 | 1.54 | 0.00 |
| O15 | 1 | 0.257 0.158 0.055 | 6 | 6.752 | -0.752 | 13.95 | 1.49 | 0.00 |
| O16 | 1 | 0.753 0.757 0.727 | 6 | 6.033 | -0.033 | 16.04 | 1.56 | +0.57 |
| O17 | 1 | 0.766 0.790 0.665 | 6 | 5.982 | +0.018 | 16.45 | 1.58 | +0.59 |
| O18 | 1 | 0.882 0.304 0.972 | 6 | 7.316 | -1.316 | 14.00 | 1.50 | 0.00 |
| O19 | 1 | 0.496 0.090 0.555 | 6 | 5.986 | +0.014 | 16.77 | 1.59 | +0.59 |
| O20 | 1 | 0.199 0.498 0.560 | 6 | 6.008 | -0.008 | 16.33 | 1.57 | +0.58 |
| O21 | 1 | 0.464 0.169 0.722 | 6 | 6.020 | -0.020 | 16.82 | 1.59 | +0.58 |
| O22 | 1 | 0.985 0.946 0.537 | 6 | 5.986 | +0.014 | 16.50 | 1.58 | +0.59 |
| O23 | 1 | 0.225 0.534 0.498 | 6 | 6.017 | -0.017 | 16.02 | 1.56 | +0.58 |
| O24 | 1 | 0.279 0.772 0.664 | 6 | 6.011 | -0.011 | 16.41 | 1.58 | +0.58 |

For an error bar the charges were found again in r²SCAN with lighter settings: 500 eV, a 2×2×1 mesh, a grid of 80×80×240 points and no rVV10.

```
* Integrated atomic properties
# Integrable properties 1 to 4
# Id   cp   ncp   Name  Z   mult     Volume            Pop             Lap          electrons
  1    1    1      O    8   --   9.35676481E+01  8.73456296E+00  1.07804577E-02  6.75194983E+00
  2    2    2      O    8   --   9.51555216E+01  9.28399542E+00  4.24586688E-01  7.31629954E+00
  3    3    3      O    8   --   8.39142240E+01  8.81000974E+00  1.32539120E+00  6.76528975E+00
  4    4    4      O    8   --   1.14462686E+02  7.92430578E+00 -2.54793861E-02  5.99126291E+00
  5    5    5      O    8   --   1.13539649E+02  8.10057832E+00 -5.82066307E-01  6.01658050E+00
  6    6    6      O    8   --   1.02278145E+02  9.40386168E+00  1.49688701E-01  7.34683477E+00
  7    7    7      O    8   --   1.13480646E+02  8.06243312E+00 -1.10478809E-01  6.02471293E+00
  8    8    8      O    8   --   1.07247710E+02  7.96560300E+00  1.44431432E-01  6.02743047E+00
  9    9    9      O    8   --   1.08885434E+02  8.15328048E+00  3.27595470E-01  6.01346580E+00
  10   10   10     O    8   --   1.11936520E+02  7.96769607E+00  4.13494486E-01  6.02087036E+00
  11   11   11     O    8   --   1.11803917E+02  7.91598733E+00  5.45893451E-02  5.99207801E+00
  12   12   12     O    8   --   1.12547298E+02  7.91769394E+00  1.29855228E-01  5.98985178E+00
  13   13   13     O    8   --   8.36760505E+01  8.75161390E+00  6.18102134E-01  6.76615823E+00
  14   14   14     O    8   --   1.02452239E+02  9.42237138E+00  5.28972820E-01  7.34653742E+00
  15   15   15     O    8   --   9.40117152E+01  8.68688265E+00 -1.05501525E-01  6.75048555E+00
  16   16   16     O    8   --   1.08490660E+02  7.96302500E+00  1.58645060E-01  6.03340742E+00
  17   17   17     O    8   --   1.11071826E+02  7.91167317E+00  1.33733347E-02  5.98281147E+00
  18   18   18     O    8   --   9.43605385E+01  9.32137493E+00  2.57721135E-01  7.31462104E+00
  19   19   19     O    8   --   1.13029688E+02  7.96246285E+00 -1.33375781E-01  5.98644703E+00
  20   20   20     O    8   --   1.10113252E+02  8.01969467E+00  5.06297565E-02  6.00723893E+00
  21   21   21     O    8   --   1.13549035E+02  7.99193884E+00  4.15274131E-03  6.02086673E+00
  22   22   22     O    8   --   1.11460869E+02  7.99443766E+00 -1.41425644E-01  5.98628100E+00
  23   23   23     O    8   --   1.08070735E+02  7.96973277E+00 -1.38730384E-01  6.01708915E+00
  24   24   24     O    8   --   1.10584621E+02  7.96411492E+00 -3.72056907E-01  6.01018713E+00
  25   25   25     Cl   17  --   2.57049030E+02  1.76427649E+01 -7.90918759E-01  7.82870971E+00
  26   26   26     Cl   17  --   2.30025119E+02  1.70949776E+01  7.40960863E-02  7.79672757E+00
  27   27   27     Cl   17  --   2.61811293E+02  1.72383972E+01 -8.97344140E-01  7.83997205E+00
  28   28   28     Cl   17  --   2.29292961E+02  1.72327267E+01  7.86953772E-01  7.79379232E+00
  29   29   29     Cl   17  --   2.33543544E+02  2.35606137E+01 -2.19450597E+00  7.81581770E+00
  30   30   30     Cl   17  --   2.27691068E+02  1.80225973E+01 -1.27780272E+00  7.80539125E+00
  31   31   31     Rb   37  --   1.88600593E+02  3.49812562E+01  1.88333250E+00  8.13212485E+00
  32   32   32     Rb   37  --   1.92253706E+02  3.44940744E+01  1.08020031E+00  8.13451762E+00
  33   33   33     Rb   37  --   1.76780647E+02  3.56720391E+01  3.90968741E-01  8.13482061E+00
  34   34   34     Rb   37  --   1.73441230E+02  3.48006473E+01 -2.18096226E-01  8.14876358E+00
  35   35   35     Rb   37  --   1.73246098E+02  3.44469242E+01 -8.97171466E-02  8.13410772E+00
  36   36   36     Rb   37  --   1.80682279E+02  3.58524368E+01  4.11435044E-01  8.15020843E+00
  37   37   37     Er   68  --   9.19477366E+01  6.79979575E+01  6.96527233E-01  6.95719518E+00
  38   38   38     Er   68  --   9.17594325E+01  6.15540102E+01 -3.25048052E-01  6.95632935E+00
  39   39   39     Er   68  --   8.83698679E+01  6.00660315E+01 -8.97905597E-01  6.94626207E+00
  40   40   40     Er   68  --   8.84350878E+01  6.23193378E+01 -1.63507032E+00  6.94649925E+00
------------------------------------------------------------------------------------------------
  Sum                            5.41462032E+03  7.73176123E+02 -7.53042073E-12  2.75999997E+02
```

critic2 took 6.8 s, reading the grids included, with 16 threads (AMD EPYC).

Then they were found with those settings in the hybrid HSE06.

```
       N       E                     dE             d eps       ncg     rms          rms(c)
DAV:   1    -0.282153548672E+03   -0.28215E+03   -0.38884E+00  3320   0.943E+00    0.667E+00
DAV:   2    -0.282214337483E+03   -0.60789E-01   -0.50199E-01  4712   0.430E+00    0.103E+01
DAV:   3    -0.282216452520E+03   -0.21150E-02   -0.67060E-02  4552   0.123E+00    0.794E+00
DAV:   4    -0.282214217733E+03    0.22348E-02   -0.18104E-02  3028   0.586E-01    0.634E+00
DAV:   5    -0.282212835258E+03    0.13825E-02   -0.93778E-03  2344   0.474E-01    0.497E+00
DAV:   6    -0.282212085928E+03    0.74933E-03   -0.50147E-03  2208   0.402E-01    0.379E+00
DAV:   7    -0.282211692987E+03    0.39294E-03   -0.30272E-03  1888   0.405E-01    0.297E+00
DAV:   8    -0.282211417029E+03    0.27596E-03   -0.15371E-03  1688   0.356E-01    0.223E+00
DAV:   9    -0.282211245021E+03    0.17201E-03   -0.11169E-03  1632   0.346E-01    0.167E+00
DAV:  10    -0.282211116374E+03    0.12865E-03   -0.68917E-04  1536   0.315E-01    0.125E+00
DAV:  11    -0.282211036351E+03    0.80024E-04   -0.66983E-04  1544   0.313E-01    0.926E-01
DAV:  12    -0.282210983144E+03    0.53207E-04   -0.60532E-04  1544   0.289E-01    0.689E-01
DAV:  13    -0.282210944549E+03    0.38594E-04   -0.52826E-04  1536   0.282E-01    0.508E-01
DAV:  14    -0.282210914625E+03    0.29924E-04   -0.47269E-04  1536   0.259E-01
   1 F= -.28221091E+03 E0= -.28221091E+03  d E =-.399534E-30  mag=    16.0000
```

```
* Integrated atomic properties
# Integrable properties 1 to 4
# Id   cp   ncp   Name  Z   mult     Volume            Pop             Lap          electrons
  1    1    1      O    8   --   9.35990172E+01  8.74014782E+00  1.03793724E-02  6.75670693E+00
  2    2    2      O    8   --   9.52572262E+01  9.29823018E+00  4.00465387E-01  7.32984715E+00
  3    3    3      O    8   --   8.39719197E+01  8.81844648E+00  1.35671636E+00  6.77318286E+00
  4    4    4      O    8   --   1.14546875E+02  7.92387079E+00 -2.71909450E-02  5.99179200E+00
  5    5    5      O    8   --   1.13618836E+02  8.10018180E+00 -5.86270150E-01  6.01714962E+00
  6    6    6      O    8   --   1.02411218E+02  9.41860672E+00  7.41902413E-02  7.36104211E+00
  7    7    7      O    8   --   1.13575946E+02  8.06080400E+00 -1.02996523E-01  6.02396819E+00
  8    8    8      O    8   --   1.07245857E+02  7.96146727E+00  1.43849225E-01  6.02426400E+00
  9    9    9      O    8   --   1.08868390E+02  8.14846439E+00  3.30527892E-01  6.00963200E+00
  10   10   10     O    8   --   1.12006718E+02  7.96754586E+00  4.20066188E-01  6.02157041E+00
  11   11   11     O    8   --   1.11807354E+02  7.91427559E+00  5.23518834E-02  5.99130162E+00
  12   12   12     O    8   --   1.12635068E+02  7.91717129E+00  1.27481314E-01  5.99027829E+00
  13   13   13     O    8   --   8.37291550E+01  8.76048224E+00  6.03592909E-01  6.77425992E+00
  14   14   14     O    8   --   1.02603136E+02  9.43749749E+00  5.33600669E-01  7.36116325E+00
  15   15   15     O    8   --   9.40518936E+01  8.69254404E+00 -9.72756471E-02  6.75545525E+00
  16   16   16     O    8   --   1.08472262E+02  7.95901904E+00  1.62752369E-01  6.03022475E+00
  17   17   17     O    8   --   1.11031478E+02  7.90866316E+00  1.54154335E-02  5.98058478E+00
  18   18   18     O    8   --   9.44915513E+01  9.33713926E+00  2.13312987E-01  7.32972440E+00
  19   19   19     O    8   --   1.13119532E+02  7.96204741E+00 -1.29223193E-01  5.98693002E+00
  20   20   20     O    8   --   1.10080864E+02  8.01754565E+00  3.57404433E-02  6.00607913E+00
  21   21   21     O    8   --   1.13678897E+02  7.99038707E+00  3.85266069E-03  6.02024800E+00
  22   22   22     O    8   --   1.11563857E+02  7.99439994E+00 -1.39568019E-01  5.98700833E+00
  23   23   23     O    8   --   1.08043806E+02  7.96511167E+00 -1.40155548E-01  6.01347106E+00
  24   24   24     O    8   --   1.10539958E+02  7.96144506E+00 -3.67372847E-01  6.00849938E+00
  25   25   25     Cl   17  --   2.56759705E+02  1.76516944E+01 -7.60238105E-01  7.83677364E+00
  26   26   26     Cl   17  --   2.29839065E+02  1.71007912E+01  1.00648454E-01  7.80222544E+00
  27   27   27     Cl   17  --   2.61457869E+02  1.72431222E+01 -8.72122141E-01  7.84390783E+00
  28   28   28     Cl   17  --   2.29139993E+02  1.72373076E+01  8.03535311E-01  7.79789798E+00
  29   29   29     Cl   17  --   2.33380737E+02  2.35608550E+01 -2.26503983E+00  7.81510075E+00
  30   30   30     Cl   17  --   2.27518952E+02  1.80241876E+01 -1.25523197E+00  7.80590479E+00
  31   31   31     Rb   37  --   1.88789337E+02  3.49808908E+01  1.86134169E+00  8.13133778E+00
  32   32   32     Rb   37  --   1.92517233E+02  3.44939186E+01  1.04901941E+00  8.13366446E+00
  33   33   33     Rb   37  --   1.76878624E+02  3.56704693E+01  3.28927045E-01  8.13295152E+00
  34   34   34     Rb   37  --   1.73603388E+02  3.47994891E+01 -2.38716883E-01  8.14661180E+00
  35   35   35     Rb   37  --   1.73343967E+02  3.44456827E+01 -9.52451440E-02  8.13232763E+00
  36   36   36     Rb   37  --   1.80912889E+02  3.58512540E+01  4.70079950E-01  8.14796323E+00
  37   37   37     Er   68  --   9.16739503E+01  6.79785581E+01  5.99679132E-01  6.93765436E+00
  38   38   38     Er   68  --   9.14876354E+01  6.15348533E+01 -2.99055455E-01  6.93692216E+00
  39   39   39     Er   68  --   8.81490091E+01  6.00471033E+01 -7.33217869E-01  6.92704823E+00
  40   40   40     Er   68  --   8.82171499E+01  6.23003929E+01 -1.58860606E+00  6.92732196E+00
------------------------------------------------------------------------------------------------
  Sum                            5.41462032E+03  7.73176064E+02 -1.89919191E-11  2.75999997E+02
```

The error bar is the root of the sum of the squares of the two changes in each element's mean. It covers the settings and the choice between these two functionals, and not the choice of how to divide space.

| Element | First run (e) | Lighter settings (e) | HSE06 (e) | ± |
| --- | --- | --- | --- | --- |
| Rb | +0.859 | +0.861 | +0.863 | 0.003 |
| Er | +2.049 | +2.048 | +2.068 | 0.019 |
| Cl | -0.812 | -0.813 | -0.817 | 0.004 |
| O | -0.353 | -0.353 | -0.356 | 0.003 |

Hirshfeld's rule divides space otherwise. It shares the density at each point among the atoms in proportion to their free, neutral densities, and usually gives smaller charges. Here it was applied to the smooth valence density of the first run.

```
* Integrated atomic properties
# Integrable properties 1 to 4
# Id   cp   ncp   Name  Z   mult     Volume            Pop             Lap          electrons
  1    1    1      O    8   --   6.07172334E+01  8.15782477E+00 -1.77333169E+00  6.18082838E+00
  2    2    2      O    8   --   5.79239036E+01  8.47330279E+00 -2.20271534E+00  6.45023330E+00
  3    3    3      O    8   --   5.73306668E+01  8.21248283E+00 -1.72152783E+00  6.20690377E+00
  4    4    4      O    8   --   1.10774222E+02  7.95389090E+00 -6.26405768E-02  5.98037939E+00
  5    5    5      O    8   --   1.04648093E+02  7.98794262E+00 -2.10081992E-01  5.97252280E+00
  6    6    6      O    8   --   6.02048796E+01  8.71013811E+00 -2.30829725E+00  6.44795444E+00
  7    7    7      O    8   --   1.02413118E+02  8.09350443E+00 -2.85828440E-01  5.96643836E+00
  8    8    8      O    8   --   9.73202078E+01  7.92926320E+00 -3.17973966E-01  5.95911508E+00
  9    9    9      O    8   --   9.94334084E+01  7.99277600E+00 -2.69212094E-01  5.96028072E+00
  10   10   10     O    8   --   1.03301667E+02  8.03541764E+00 -2.29412725E-01  5.97470640E+00
  11   11   11     O    8   --   1.08980269E+02  7.97263374E+00 -7.35691622E-02  5.97927668E+00
  12   12   12     O    8   --   1.08536882E+02  7.94988985E+00 -9.30039077E-02  5.97379037E+00
  13   13   13     O    8   --   5.73072678E+01  8.23523257E+00 -1.71991397E+00  6.20834528E+00
  14   14   14     O    8   --   6.01932168E+01  8.52189748E+00 -2.29156968E+00  6.44655300E+00
  15   15   15     O    8   --   6.07752483E+01  8.25892845E+00 -1.78344153E+00  6.17999436E+00
  16   16   16     O    8   --   9.74043247E+01  7.95235549E+00 -3.47612763E-01  5.95920890E+00
  17   17   17     O    8   --   1.08618243E+02  7.94072040E+00 -5.33402055E-02  5.97195364E+00
  18   18   18     O    8   --   5.77487495E+01  8.52585499E+00 -2.20523921E+00  6.45097634E+00
  19   19   19     O    8   --   1.09933844E+02  7.95034956E+00 -5.06769886E-02  5.97649094E+00
  20   20   20     O    8   --   1.07666282E+02  8.02731178E+00 -7.98914335E-02  5.99436381E+00
  21   21   21     O    8   --   1.03120980E+02  7.95372383E+00 -2.55614735E-01  5.96599918E+00
  22   22   22     O    8   --   1.07550357E+02  7.94127909E+00 -8.35634003E-02  5.96848527E+00
  23   23   23     O    8   --   9.86780779E+01  7.92155406E+00 -2.65214482E-01  5.96141987E+00
  24   24   24     O    8   --   1.08054639E+02  8.05740762E+00 -6.75512268E-02  5.99610701E+00
  25   25   25     Cl   17  --   1.83826036E+02  1.69393707E+01 -1.09992944E+00  7.35431612E+00
  26   26   26     Cl   17  --   1.69680090E+02  1.67320603E+01 -1.18068029E+00  7.26284537E+00
  27   27   27     Cl   17  --   1.83123649E+02  1.68469655E+01 -1.16035335E+00  7.34318321E+00
  28   28   28     Cl   17  --   1.66940366E+02  1.72790014E+01 -1.23262313E+00  7.24558417E+00
  29   29   29     Cl   17  --   1.60234512E+02  1.79119494E+01 -1.41518719E+00  7.20517620E+00
  30   30   30     Cl   17  --   1.57610489E+02  1.68480736E+01 -1.39406550E+00  7.19884322E+00
  31   31   31     Rb   37  --   2.91537174E+02  3.85493709E+01  1.88042386E+00  8.76310211E+00
  32   32   32     Rb   37  --   2.89704989E+02  3.51424168E+01  1.75506509E+00  8.74421011E+00
  33   33   33     Rb   37  --   2.58040917E+02  4.45380076E+01  2.04450755E+00  8.75012554E+00
  34   34   34     Rb   37  --   2.36063560E+02  3.55338635E+01  1.53395502E+00  8.68910249E+00
  35   35   35     Rb   37  --   2.46128092E+02  3.53296877E+01  1.93561811E+00  8.71906725E+00
  36   36   36     Rb   37  --   2.45340675E+02  3.60790318E+01  1.53446437E+00  8.70148065E+00
  37   37   37     Er   68  --   1.70226348E+02  6.39210300E+01  3.82311432E+00  8.45159519E+00
  38   38   38     Er   68  --   1.70220113E+02  6.65894381E+01  3.81993364E+00  8.45536696E+00
  39   39   39     Er   68  --   1.68859026E+02  6.84152657E+01  3.95209225E+00  8.49410729E+00
  40   40   40     Er   68  --   1.68448501E+02  6.54126704E+01  3.95488929E+00  8.48956672E+00
------------------------------------------------------------------------------------------------
  Sum                            5.41462032E+03  7.86823886E+02  2.81555668E-10  2.76000000E+02
```

critic2 took 13.0 s, reading the grids included, with 16 threads (AMD EPYC).

| Element | Valence | Mean N | Hirshfeld charge (e) | Bader charge (e) |
| --- | --- | --- | --- | --- |
| Rb | 9 | 8.728 | +0.272 | +0.859 |
| Er | 9 | 8.473 | +0.527 | +2.049 |
| Cl | 7 | 7.268 | -0.268 | -0.812 |
| O | 6 | 6.089 | -0.089 | -0.353 |

The nominal charges are oxidation states that were assumed with the composition, and not calculated, so they need not be this structure's. Against them the mean Bader charges are Rb +0.86 for +1 (86%), Er +2.05 for +3 (68%), Cl -0.81 for +5 (the opposite sign) and O -0.35 for -2 (18%).

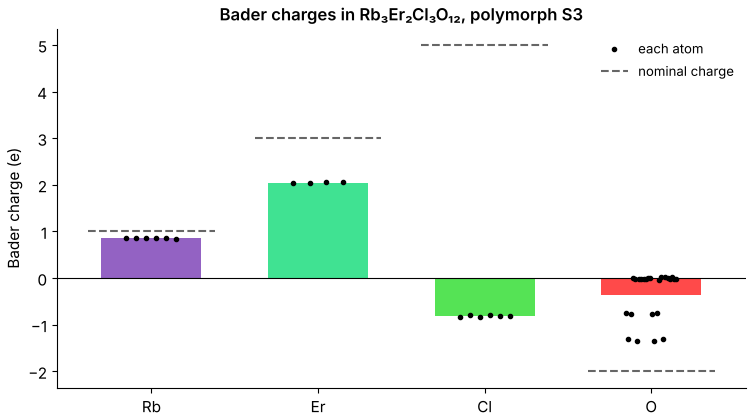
The Bader charge of each atom (dots) and each element's mean (bars), with the assumed nominal charges (dashed).

Neighbours are pairs with no third atom in the sphere that they span, and within 1.2 times either atom's nearest distance, with each distance scaled by the two covalent radii. A contact with under a fifth of the density of the densest one between the same elements is left out, as is one whose line dips twice. Along each pair's straight line the density of all electrons was interpolated, and its least value found. That lies close to the bond critical point of an unbent bond. It is low where closed shells touch, and higher where electrons are shared. Its place divides the distance into two radii.

| Pair | Distance (Å) | In the cell | Least density (e/Å³) | First radius (Å) | Second radius (Å) |
| --- | --- | --- | --- | --- | --- |
| O4–O5 | 1.207 | 1 | 3.743 | 0.60 | 0.60 |
| O10–O19 | 1.207 | 1 | 3.744 | 0.60 | 0.60 |
| O12–O21 | 1.208 | 1 | 3.736 | 0.60 | 0.60 |
| O16–O17 | 1.208 | 1 | 3.731 | 0.60 | 0.60 |
| O22–O7 | 1.208 | 1 | 3.741 | 0.60 | 0.60 |
| O11–O8 | 1.209 | 1 | 3.724 | 0.60 | 0.60 |
| O20–O23 | 1.211 | 1 | 3.711 | 0.61 | 0.61 |
| O24–O9 | 1.211 | 1 | 3.711 | 0.61 | 0.61 |
| Er1–O18 | 2.119 | 1 | 0.658 | 1.12 | 1.00 |
| Er2–O2 | 2.125 | 1 | 0.648 | 1.13 | 1.00 |
| Er4–O14 | 2.141 | 1 | 0.630 | 1.13 | 1.01 |
| Er1–O2 | 2.144 | 1 | 0.624 | 1.14 | 1.01 |
| Er3–O6 | 2.144 | 1 | 0.625 | 1.14 | 1.01 |
| Er2–O18 | 2.151 | 1 | 0.615 | 1.14 | 1.01 |
| Er3–O18 | 2.155 | 1 | 0.602 | 1.14 | 1.01 |
| Er4–O2 | 2.155 | 1 | 0.602 | 1.14 | 1.01 |
| Er2–O14 | 2.228 | 1 | 0.515 | 1.18 | 1.05 |
| Er1–O6 | 2.229 | 1 | 0.515 | 1.18 | 1.05 |
| Er4–O6 | 2.239 | 1 | 0.504 | 1.19 | 1.05 |
| Er3–O14 | 2.241 | 1 | 0.502 | 1.19 | 1.05 |
| Er3–O3 | 2.335 | 1 | 0.393 | 1.21 | 1.12 |
| Er4–O13 | 2.337 | 1 | 0.391 | 1.22 | 1.12 |
| Er1–O3 | 2.342 | 1 | 0.369 | 1.24 | 1.10 |
| Er2–O13 | 2.345 | 1 | 0.367 | 1.24 | 1.10 |
| Er4–O3 | 2.355 | 1 | 0.359 | 1.25 | 1.11 |
| Er3–O13 | 2.357 | 1 | 0.358 | 1.23 | 1.13 |
| Er2–O15 | 2.412 | 1 | 0.311 | 1.25 | 1.16 |
| Er1–O1 | 2.413 | 1 | 0.310 | 1.25 | 1.16 |
| Er2–O1 | 2.528 | 1 | 0.243 | 1.31 | 1.21 |
| Er1–O15 | 2.530 | 1 | 0.241 | 1.32 | 1.21 |
| Er4–O1 | 2.551 | 1 | 0.220 | 1.33 | 1.22 |
| Er3–O15 | 2.559 | 1 | 0.216 | 1.33 | 1.23 |
| Er3–O1 | 2.625 | 1 | 0.188 | 1.36 | 1.26 |
| Er4–O15 | 2.627 | 1 | 0.187 | 1.37 | 1.26 |
| Er2–Cl4 | 2.807 | 1 | 0.221 | 1.35 | 1.46 |
| Er3–Cl2 | 2.817 | 1 | 0.216 | 1.35 | 1.46 |
| Er4–Cl5 | 2.825 | 1 | 0.209 | 1.36 | 1.47 |
| Er1–Cl6 | 2.830 | 1 | 0.207 | 1.36 | 1.47 |
| Rb3–O18 | 2.662 | 1 | 0.175 | 1.41 | 1.25 |
| Rb6–O2 | 2.684 | 1 | 0.167 | 1.42 | 1.26 |
| Rb5–O13 | 2.813 | 1 | 0.099 | 1.52 | 1.29 |
| Rb4–O3 | 2.821 | 1 | 0.099 | 1.52 | 1.30 |
| Rb3–O16 | 3.125 | 1 | 0.051 | 1.69 | 1.44 |
| Rb2–O7 | 3.127 | 1 | 0.048 | 1.69 | 1.44 |
| Rb1–O8 | 3.199 | 1 | 0.042 | 1.73 | 1.47 |
| Rb1–O10 | 3.229 | 1 | 0.039 | 1.74 | 1.49 |
| Rb3–Cl4 | 3.159 | 1 | 0.103 | 1.55 | 1.61 |
| Rb6–Cl6 | 3.168 | 1 | 0.100 | 1.55 | 1.62 |
| Rb4–Cl5 | 3.175 | 1 | 0.099 | 1.56 | 1.62 |
| Rb5–Cl2 | 3.182 | 1 | 0.099 | 1.56 | 1.62 |
| Rb1–Cl3 | 3.183 | 1 | 0.099 | 1.56 | 1.62 |
| Rb2–Cl1 | 3.183 | 1 | 0.100 | 1.56 | 1.62 |
| Rb1–Cl3 | 3.211 | 1 | 0.094 | 1.57 | 1.64 |
| Rb2–Cl1 | 3.219 | 1 | 0.093 | 1.58 | 1.64 |
| Rb4–Cl3 | 3.237 | 1 | 0.089 | 1.59 | 1.65 |
| Rb1–Cl5 | 3.240 | 1 | 0.084 | 1.59 | 1.65 |
| Rb2–Cl6 | 3.255 | 1 | 0.083 | 1.59 | 1.66 |
| Rb3–Cl4 | 3.264 | 1 | 0.083 | 1.60 | 1.66 |
| Rb5–Cl2 | 3.267 | 1 | 0.084 | 1.60 | 1.67 |
| Rb6–Cl6 | 3.268 | 1 | 0.082 | 1.60 | 1.67 |
| Rb4–Cl5 | 3.271 | 1 | 0.083 | 1.60 | 1.67 |
| Rb5–Cl4 | 3.271 | 1 | 0.083 | 1.60 | 1.67 |
| Rb2–Cl3 | 3.289 | 1 | 0.081 | 1.61 | 1.68 |
| Rb4–Cl6 | 3.290 | 1 | 0.079 | 1.61 | 1.68 |
| Rb6–Cl5 | 3.293 | 1 | 0.080 | 1.61 | 1.68 |
| Rb1–Cl1 | 3.297 | 1 | 0.079 | 1.62 | 1.68 |
| Rb3–Cl2 | 3.303 | 1 | 0.075 | 1.62 | 1.68 |
| Rb1–Cl1 | 3.314 | 1 | 0.077 | 1.62 | 1.69 |
| Rb6–Cl1 | 3.321 | 1 | 0.077 | 1.63 | 1.69 |
| Rb2–Cl3 | 3.322 | 1 | 0.075 | 1.63 | 1.69 |
| Rb3–Cl2 | 3.327 | 1 | 0.074 | 1.63 | 1.70 |
| Rb6–Cl5 | 3.344 | 1 | 0.069 | 1.64 | 1.71 |
| Rb4–Cl6 | 3.347 | 1 | 0.070 | 1.64 | 1.71 |
| Rb5–Cl4 | 3.362 | 1 | 0.069 | 1.65 | 1.71 |
| Rb4–Rb6 | 3.665 | 1 | 0.028 | 1.83 | 1.83 |
| Rb3–Rb5 | 3.724 | 1 | 0.025 | 1.86 | 1.86 |
| Rb1–Rb2 | 4.144 | 1 | 0.014 | 2.07 | 2.07 |
| Rb2–Rb6 | 4.192 | 1 | 0.013 | 2.10 | 2.10 |
| Rb1–Rb2 | 4.336 | 1 | 0.013 | 2.17 | 2.17 |
| Rb1–Rb6 | 4.421 | 1 | 0.012 | 2.21 | 2.21 |
| Rb2–Rb6 | 4.522 | 1 | 0.014 | 2.26 | 2.26 |
| Rb2–Rb4 | 4.543 | 1 | 0.012 | 2.27 | 2.27 |

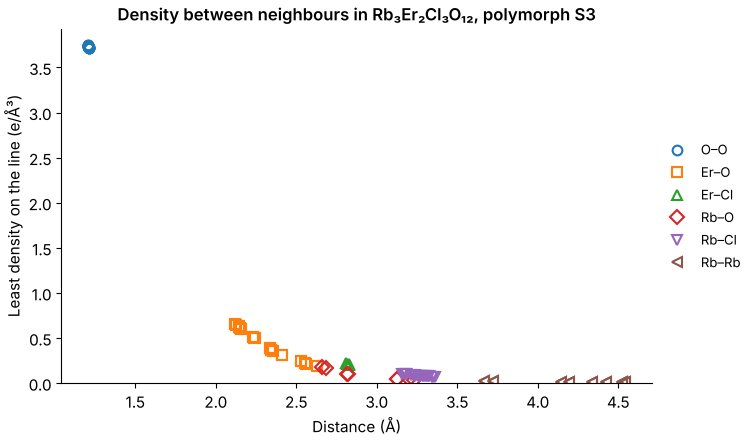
The least electron density on the straight line between each pair of neighbours, against their distance.

This is the density in e/Å³ along the densest contact of each pair of elements, against the share of the way from the first atom to the second.

| Share | O–O, 1.21 Å | Er–O, 2.12 Å | Er–Cl, 2.81 Å | Rb–O, 2.66 Å | Rb–Cl, 3.16 Å | Rb–Rb, 3.67 Å |
| --- | --- | --- | --- | --- | --- | --- |
| 0.15 | 15.3 | 72.8 | 22.1 | 13.3 | 6 | 3.6 |
| 0.20 | 7.26 | 21.5 | 7.24 | 3.94 | 2.56 | 1.82 |
| 0.25 | 5.6 | 8.83 | 3.32 | 2.26 | 1.46 | 0.896 |
| 0.30 | 4.93 | 4.71 | 1.53 | 1.39 | 0.769 | 0.4 |
| 0.35 | 4.42 | 2.65 | 0.705 | 0.801 | 0.383 | 0.172 |
| 0.40 | 4.05 | 1.51 | 0.357 | 0.449 | 0.195 | 0.0752 |
| 0.45 | 3.82 | 0.93 | 0.236 | 0.262 | 0.117 | 0.0377 |
| 0.50 | 3.74 | 0.692 | 0.228 | 0.184 | 0.104 | 0.0284 |
| 0.55 | 3.82 | 0.671 | 0.292 | 0.182 | 0.137 | 0.0382 |
| 0.60 | 4.04 | 0.822 | 0.428 | 0.252 | 0.223 | 0.0762 |
| 0.65 | 4.42 | 1.17 | 0.661 | 0.413 | 0.388 | 0.174 |
| 0.70 | 4.92 | 1.76 | 1.02 | 0.74 | 0.683 | 0.402 |
| 0.75 | 5.6 | 2.74 | 1.5 | 1.39 | 1.15 | 0.896 |
| 0.80 | 7.2 | 4.2 | 2 | 2.59 | 1.74 | 1.81 |
| 0.85 | 15.3 | 6.12 | 3.36 | 4.62 | 2.48 | 3.6 |

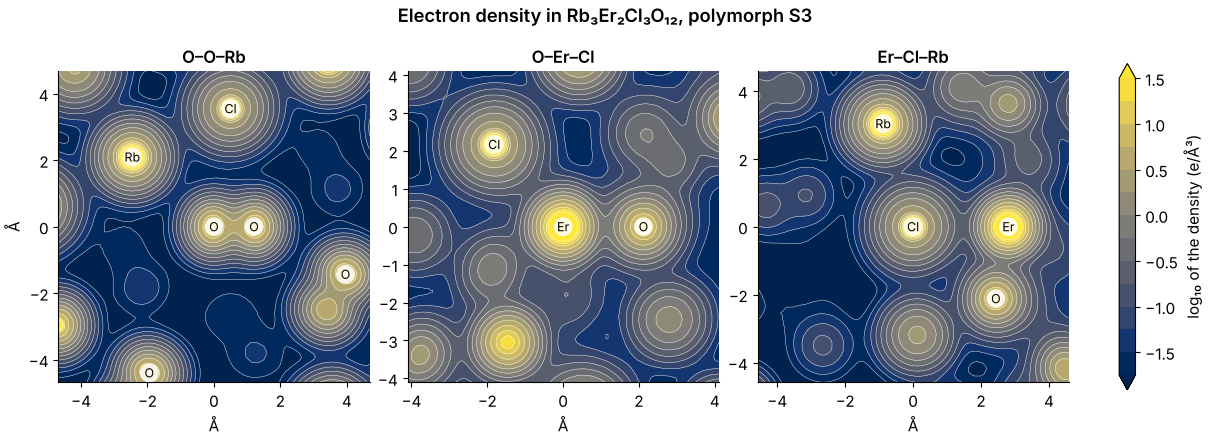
The density of all electrons in planes through O–O–Rb, O–Er–Cl and Er–Cl–Rb, with contours a quarter of a decade apart. Atoms within 0.35 Å of a plane are labelled.

The electron localisation function, ELF, is near 1 where electrons pair, 0.5 in a uniform gas, and near 0 between closed shells. It was found from the smooth valence orbitals, as the mean of the two spins', on a grid of 40×40×120 points, so it is only qualitative near a nucleus, and means nothing inside the cores. These are its values along the same lines.

| Share | O–O | Er–O | Er–Cl | Rb–O | Rb–Cl | Rb–Rb |
| --- | --- | --- | --- | --- | --- | --- |
| 0.25 | 0.47 | 0.14 | 0.35 | 0.89 | 0.89 | 0.88 |
| 0.30 | 0.58 | 0.21 | 0.38 | 0.88 | 0.85 | 0.80 |
| 0.35 | 0.68 | 0.23 | 0.29 | 0.82 | 0.68 | 0.61 |
| 0.40 | 0.76 | 0.21 | 0.16 | 0.60 | 0.29 | 0.21 |
| 0.45 | 0.80 | 0.19 | 0.10 | 0.24 | 0.06 | 0.02 |
| 0.50 | 0.82 | 0.23 | 0.22 | 0.07 | 0.05 | 0.01 |
| 0.55 | 0.80 | 0.36 | 0.52 | 0.08 | 0.23 | 0.03 |
| 0.60 | 0.76 | 0.57 | 0.77 | 0.28 | 0.60 | 0.22 |
| 0.65 | 0.68 | 0.74 | 0.85 | 0.60 | 0.81 | 0.61 |
| 0.70 | 0.58 | 0.82 | 0.88 | 0.79 | 0.87 | 0.80 |
| 0.75 | 0.47 | 0.82 | 0.87 | 0.85 | 0.89 | 0.88 |

| Pair | Mean ELF where the density is least |
| --- | --- |
| O–O | 0.82 |
| Er–O | 0.20 |
| Er–Cl | 0.14 |
| Rb–O | 0.03 |
| Rb–Cl | 0.04 |
| Rb–Rb | 0.01 |

Its maxima above 0.6 that lie over 0.45 Å from every nucleus mark bonding pairs, lone pairs, or the closed outer shell of an anion or a cation. One this close to a heavy atom can lie inside its core. In a void with almost no density the function is unreliable. Those over 0.5 Å beyond the nearest atom's covalent radius aren't listed. This is the highest beside each site.

| Nearest site | ELF | Fractional position | Distance (Å) | Next nearest | Its distance (Å) |
| --- | --- | --- | --- | --- | --- |
| O15 | 0.91 | 0.275 0.075 0.075 | 0.63 | O13 | 1.72 |
| O1 | 0.91 | 0.225 0.700 0.983 | 0.57 | O3 | 1.68 |
| O13 | 0.91 | 0.325 0.150 0.967 | 0.61 | O15 | 1.77 |
| O3 | 0.91 | 0.150 0.650 0.083 | 0.61 | O1 | 1.76 |
| O20 | 0.90 | 0.250 0.425 0.575 | 0.59 | O23 | 1.59 |
| O11 | 0.90 | 0.750 0.525 0.575 | 0.57 | O8 | 1.58 |
| O19 | 0.90 | 0.575 0.125 0.558 | 0.59 | O10 | 1.61 |
| O4 | 0.90 | 0.925 0.125 0.675 | 0.59 | O5 | 1.61 |
| O22 | 0.90 | 0.000 0.925 0.567 | 0.58 | O7 | 1.62 |
| O24 | 0.90 | 0.250 0.850 0.650 | 0.56 | O9 | 1.58 |
| O23 | 0.90 | 0.275 0.600 0.483 | 0.62 | O20 | 1.65 |
| O17 | 0.90 | 0.825 0.850 0.650 | 0.62 | O16 | 1.62 |
| Rb3 | 0.90 | 0.050 0.500 0.883 | 0.75 | O18 | 2.35 |
| O5 | 0.90 | 0.050 0.350 0.717 | 0.59 | O4 | 1.63 |
| O21 | 0.90 | 0.525 0.125 0.742 | 0.58 | O12 | 1.61 |
| O10 | 0.90 | 0.425 0.925 0.508 | 0.60 | O19 | 1.62 |
| O12 | 0.90 | 0.550 0.325 0.658 | 0.61 | O21 | 1.64 |
| O7 | 0.90 | 0.000 0.125 0.475 | 0.58 | O22 | 1.61 |
| O9 | 0.90 | 0.275 0.650 0.742 | 0.61 | O24 | 1.64 |
| Rb6 | 0.90 | 0.500 0.250 0.175 | 0.77 | O2 | 2.51 |
| Rb5 | 0.90 | 0.450 0.875 0.892 | 0.76 | O13 | 2.44 |
| O8 | 0.90 | 0.800 0.475 0.475 | 0.62 | O11 | 1.66 |
| Rb2 | 0.90 | 0.075 0.400 0.342 | 0.78 | Cl1 | 2.67 |
| Rb4 | 0.90 | 0.900 0.950 0.200 | 0.77 | O14 | 2.77 |
| O16 | 0.90 | 0.775 0.675 0.742 | 0.59 | O17 | 1.61 |
| Rb1 | 0.90 | 0.450 0.900 0.350 | 0.77 | Cl1 | 2.76 |
| Cl4 | 0.89 | 0.375 0.475 0.858 | 0.76 | Rb3 | 2.43 |
| Cl2 | 0.89 | 0.025 0.100 0.825 | 0.79 | Rb3 | 2.71 |
| Cl6 | 0.89 | 0.175 0.350 0.192 | 0.80 | Rb6 | 2.37 |
| Cl5 | 0.89 | 0.450 0.700 0.225 | 0.80 | Rb6 | 2.76 |
| Cl1 | 0.88 | 0.525 0.225 0.408 | 0.79 | O10 | 2.86 |
| Cl3 | 0.88 | 0.875 0.875 0.383 | 0.79 | Rb1 | 2.72 |
| O2 | 0.85 | 0.650 0.425 0.108 | 0.61 | Rb6 | 2.12 |
| O18 | 0.85 | 0.900 0.325 0.942 | 0.59 | Rb3 | 2.10 |
| O14 | 0.85 | 0.750 0.125 0.083 | 0.61 | Er2 | 2.14 |
| O6 | 0.85 | 0.775 0.675 0.975 | 0.61 | Er1 | 2.15 |

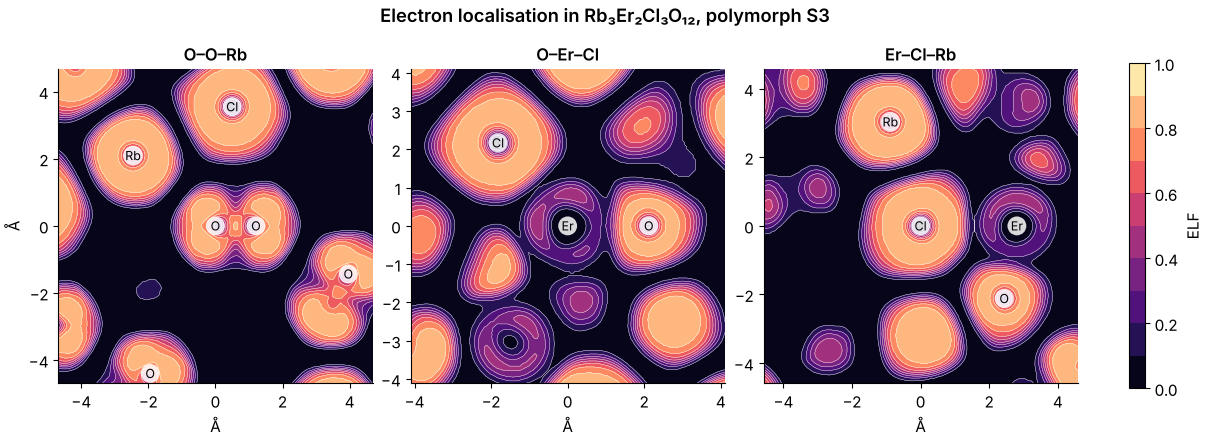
The electron localisation function of the valence electrons in planes through O–O–Rb, O–Er–Cl and Er–Cl–Rb. Atoms within 0.35 Å of a plane are labelled, and values inside their cores mean nothing. Any specks or ragged edges where the density is low are numerical noise.

VASP averages an electron's electrostatic energy in the smooth density over a small sphere round each nucleus. Between atoms of one element, a lower energy tends to bind the core electrons more tightly. It isn't a core level, which also feels exchange and correlation, and the true shape of the atom's own shells inside its sphere. So calculated core levels can split by more or less. These are VASP's values in eV, with the atoms in order of atomic number.

```
 average (electrostatic) potential at core
       1-123.2115       2-120.6046       3-123.2624       4-127.1453       5-127.1572
       6-120.4080       7-127.2013       8-127.2263       9-127.0062      10-127.1829
      11-127.2024      12-127.1351      13-123.2589      14-120.3940      15-123.2016
      16-127.3602      17-127.3431      18-120.6257      19-127.1753      20-126.9884
      21-127.1499      22-127.1902      23-127.0148      24-126.9845      25-150.9051
      26-151.1394      27-150.9131      28-151.1688      29-151.2421      30-151.3357
      31 -59.0818      32 -59.1375      33 -58.6261      34 -58.6883      35 -58.9482
      36 -58.4386      37 -38.8463      38 -38.8363      39 -38.6151      40 -38.6236
```

| Site | Energy at the core (eV) | Below the element's mean (eV) | Madelung potential of the Bader charges (V) | Of the nominal charges (V) |
| --- | --- | --- | --- | --- |
| Rb1 | -59.082 | +0.26 | -6.65 | +35.01 |
| Rb2 | -59.138 | +0.32 | -6.51 | +50.74 |
| Rb3 | -58.626 | -0.19 | -7.16 | -20.62 |
| Rb4 | -58.688 | -0.13 | -6.67 | +117.93 |
| Rb5 | -58.948 | +0.13 | -6.65 | -8.89 |
| Rb6 | -58.439 | -0.38 | -7.05 | +117.80 |
| Er1 | -38.846 | +0.12 | -18.70 | +54.79 |
| Er2 | -38.836 | +0.11 | -18.71 | +40.49 |
| Er3 | -38.615 | -0.12 | -19.12 | +32.03 |
| Er4 | -38.624 | -0.11 | -19.13 | +58.74 |
| Cl1 | -150.905 | -0.21 | +5.84 | +4.69 |
| Cl2 | -151.139 | +0.02 | +6.00 | -48.16 |
| Cl3 | -150.913 | -0.20 | +5.99 | +21.77 |
| Cl4 | -151.169 | +0.05 | +6.06 | -34.48 |
| Cl5 | -151.242 | +0.12 | +6.51 | +90.64 |
| Cl6 | -151.336 | +0.22 | +6.54 | +90.21 |
| O1 | -123.212 | -2.18 | +7.69 | +78.07 |
| O2 | -120.605 | -4.79 | +15.99 | +122.21 |
| O3 | -123.262 | -2.13 | +8.43 | +104.43 |
| O4 | -127.145 | +1.75 | -0.99 | -142.89 |
| O5 | -127.157 | +1.76 | -0.42 | -130.03 |
| O6 | -120.408 | -4.98 | +15.77 | +80.39 |
| O7 | -127.201 | +1.81 | -0.22 | -92.16 |
| O8 | -127.226 | +1.83 | -0.04 | -83.08 |
| O9 | -127.006 | +1.61 | -0.62 | -111.77 |
| O10 | -127.183 | +1.79 | -0.29 | -111.15 |
| O11 | -127.202 | +1.81 | -0.80 | -132.05 |
| O12 | -127.135 | +1.74 | -0.93 | -137.27 |
| O13 | -123.259 | -2.13 | +8.43 | +73.32 |
| O14 | -120.394 | -5.00 | +15.77 | +113.45 |
| O15 | -123.202 | -2.19 | +7.63 | +99.25 |
| O16 | -127.360 | +1.97 | +0.29 | -112.81 |
| O17 | -127.343 | +1.95 | -0.81 | -146.24 |
| O18 | -120.626 | -4.77 | +16.00 | +77.91 |
| O19 | -127.175 | +1.78 | -1.03 | -130.21 |
| O20 | -126.988 | +1.60 | -0.72 | -134.19 |
| O21 | -127.150 | +1.76 | -0.36 | -115.65 |
| O22 | -127.190 | +1.80 | -0.95 | -119.63 |
| O23 | -127.015 | +1.62 | -0.54 | -85.89 |
| O24 | -126.984 | +1.59 | -0.66 | -146.11 |

The Madelung potentials are Ewald sums over point charges at the other nuclei. A higher one binds electrons more tightly, but it leaves out the atom's own charge and the shapes of its neighbours, so it need not follow small shifts. Their energy, E = ½ Σ qV, is -4.11 eV per atom with the Bader charges and 47.97 with the nominal ones.

## Optical properties of Rb3Er2Cl3O12 in polymorph S3

It is one ordered structure, in space group P1.

#### Set-up

The cell has 40 atoms, and these vectors in Å, which fix the axes x, y and z and all fractional coordinates: a₁ = (6.3399, 0.0168, -0.0058); a₂ = (0.9805, 6.5344, -0.0095); a₃ = (0.9827, 2.0613, 19.3719). The 4f electrons of Er are kept in the core, so their levels, moments and transitions are left out. The ground state is that of r²SCAN+rVV10 in VASP, at 600 eV on a 4×4×2 mesh, with 276 valence electrons. No Hubbard U is added. The spins are parallel, as in the relaxation, which need not be the lowest order.

```
       N       E                     dE             d eps       ncg     rms          rms(c)
DAV:   1    -0.466902769473E+03   -0.46690E+03   -0.29713E-03 30450   0.213E-01    0.204E-01
DAV:   2    -0.466902778093E+03   -0.86206E-05   -0.12272E-04 16410   0.511E-02    0.183E-01
DAV:   3    -0.466902766837E+03    0.11256E-04   -0.96136E-05 16245   0.630E-02    0.247E-01
DAV:   4    -0.466902770415E+03   -0.35783E-05   -0.26806E-05 14205   0.468E-02    0.115E-01
DAV:   5    -0.466902770161E+03    0.25412E-06   -0.11251E-05 13245   0.326E-02
   1 F= -.46690277E+03 E0= -.46690270E+03  d E =-.145494E-03  mag=    15.9990
```

Its density was then held while many empty bands were found on other meshes. ε₂ is the sum of the squared dipoles of all the vertical transitions at each energy, broadened by Gaussians of 0.1 eV, since tetrahedra need too much memory in so large a cell. This treats electrons and holes as independent, so it has no excitons, no local fields and no transitions that need a phonon. These are the optical run's main settings.

```
ENCUT = 600
NBANDS = 375
ISMEAR = 0
SIGMA = 0.1
ISPIN = 2
METAGGA = R2SCAN
LUSE_VDW = True
BPARAM = 11.95
CPARAM = 0.0093
ICHARG = 11
LOPTICS = True
OMEGAMAX = 120
NEDOS = 12001
CSHIFT = 1e-06
```

#### Convergence

On the 3×3×1 mesh VASP's real part begins with the static tensor:

```
  frequency dependent      REAL DIELECTRIC FUNCTION (independent particle, no local field effects) density-density
     E(ev)        X           Y           Z
    0.000000    3.375911    3.658285    3.630631
```

On the 4×4×1 mesh VASP's real part begins with the static tensor:

```
  frequency dependent      REAL DIELECTRIC FUNCTION (independent particle, no local field effects) density-density
     E(ev)        X           Y           Z
    0.000000    3.612277    4.621369    3.571532
```

| Mesh | Distinct points | Bands | Complete to (eV) | Least direct gap (eV) | ε₁(0) along x | Along y | Along z | Mean |
| --- | --- | --- | --- | --- | --- | --- | --- | --- |
| 3×3×1 | 5 | 390 | 24.75 | 0.122 | 2.628 | 2.735 | 3.169 | 2.844 |
| 4×4×1 | 10 | 420 | 26.75 | 0.122 | 2.619 | 2.751 | 3.174 | 2.848 |

A run is complete up to its top band's lowest level, measured from the valence top. VASP rounds the number of bands up to suit its processors, so two meshes can have unlike numbers. The finer mesh is the one used from here on. As a check, the static limit was also summed directly from the dipoles at the mesh's points, as ε = 1 + (8π e²/V) Σ w r²/ΔE, where r² is the squared dipole as a mean over x, y and z, with e² = 14.400 eV Å, V = 802.36 Å³ and w each point's weight with its spins. That gives 2.847, against 3.935 from VASP. Up to 22 eV, where both runs are complete, this sum is 2.714 on the coarser mesh and 2.708 on the finer. The table shows how this sum and the oscillator strengths build up with the transitions' energy.

| Up to (eV) | ε₁(0) so far | Electrons' worth of strength |
| --- | --- | --- |
| 1 | 1.142 | 0.02 |
| 2 | 1.182 | 0.08 |
| 3 | 1.232 | 0.25 |
| 4 | 1.237 | 0.28 |
| 5 | 1.245 | 0.37 |
| 6 | 1.270 | 0.84 |
| 7 | 1.355 | 2.97 |
| 8 | 1.589 | 10.75 |
| 10 | 1.945 | 27.64 |
| 12 | 2.182 | 44.13 |
| 14 | 2.293 | 54.90 |
| 16 | 2.416 | 71.44 |
| 18 | 2.540 | 92.09 |
| 20 | 2.641 | 113.28 |
| 22 | 2.708 | 130.34 |
| 24 | 2.743 | 141.15 |
| 26 | 2.767 | 149.67 |
| 28 | 2.783 | 156.70 |
| 30 | 2.803 | 166.20 |
| all | 2.847 | 195.34 |

A complete set of bands would give about the cell's 276 electrons, so 81 are missing, all in transitions above 26.75 eV. One electron's strength at the energy ΔE adds (4π e² ħ²/mV)/ΔE² = 1.72 eV²/ΔE² to the static permittivity. So the permittivity here is too low, by at most 81 × 1.72/26.75² = 0.19, and by less as far as those transitions lie higher.

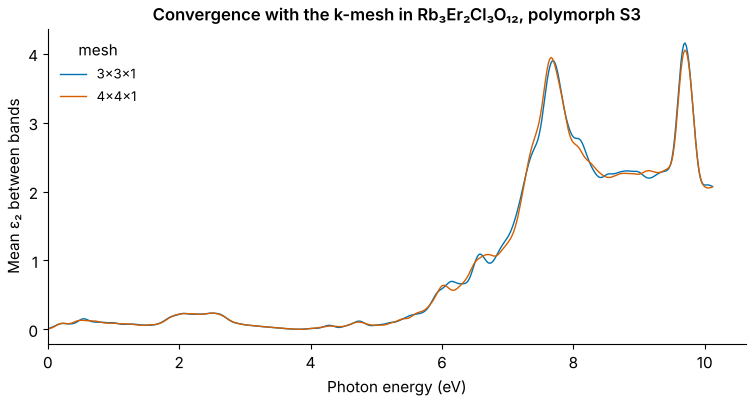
The mean ε₂ of transitions between bands on each k-mesh, as calculated, with no shift and no further smoothing.

#### The gap

The band edges were sought on the finer mesh and in a further run at the held density, at Γ and at the band edges' own points. These are VASP's levels in eV round the gap, where the edges and the least direct gap lie.

```
 spin component 2
 k-point     2 :       0.5000    0.0000    0.0000
  band No.  band energies     occupation
    129       0.6045      1.00000
    130       0.8419      1.00000
    131       1.1087      0.00000
    132       1.2434      0.00000
 spin component 2
 k-point     3 :       0.0000    0.5000    0.5000
  band No.  band energies     occupation
    129       0.4781      1.00000
    130       0.6648      1.00000
    131       0.9497      0.00000
    132       1.0917      0.00000
 spin component 2
 k-point     1 :       0.0000    0.0000    0.0000
  band No.  band energies     occupation
    129       0.3924      1.00000
    130       0.8359      1.00000
    131       0.9584      0.00000
    132       1.0401      0.00000
```

So r²SCAN+rVV10 has the valence top at (0.5, 0, 0), spin 2 and the conduction bottom at (0, 0.5, 0.5), spin 2, and its gap is 0.9497 − 0.8419 = 0.108 eV. The least direct gap is 0.122 eV, at Γ, spin 2.

A semilocal functional tends to make gaps too narrow, so the levels were calculated again in the hybrid HSE06. A gap needs fewer k-points than a spectrum does. It was run at 500 eV on a 2×2×1 mesh, with the band edges' own points added at no weight where the mesh lacks them. r²SCAN was run first with the same settings and no rVV10, to give the starting orbitals and a gap to compare with.

```
 spin component 1
 k-point     1 :       0.0000    0.0000    0.0000
  band No.  band energies     occupation
    145       0.4092      1.00000
    146       0.8456      0.99877
    147       4.8735      0.00000
    148       5.0658      0.00000
 k-point     2 :       0.5000    0.0000    0.0000
  band No.  band energies     occupation
    145       0.6196      1.00000
    146       0.8519      0.99685
    147       4.9023      0.00000
    148       5.0022      0.00000
 k-point     3 :       0.0000    0.5000    0.0000
  band No.  band energies     occupation
    145       0.4894      1.00000
    146       0.6779      1.00000
    147       4.8987      0.00000
    148       5.0393      0.00000
 k-point     4 :       0.5000    0.5000    0.0000
  band No.  band energies     occupation
    145       0.5332      1.00000
    146       0.7960      1.00000
    147       5.0111      0.00000
    148       5.1182      0.00000
 k-point     5 :       0.0000    0.5000    0.5000
  band No.  band energies     occupation
    145       0.4894      1.00000
    146       0.6779      1.00000
    147       4.8986      0.00000
    148       5.0390      0.00000
 spin component 2
 k-point     1 :       0.0000    0.0000    0.0000
  band No.  band energies     occupation
    129       0.4105      1.00000
    130       0.8511      0.99718
    131       0.9675      0.00327
    132       1.0473      0.00000
 k-point     2 :       0.5000    0.0000    0.0000
  band No.  band energies     occupation
    129       0.6218      1.00000
    130       0.8569      0.99370
    131       1.1153      0.00000
    132       1.2479      0.00000
 k-point     3 :       0.0000    0.5000    0.0000
  band No.  band energies     occupation
    129       0.4939      1.00000
    130       0.6811      1.00000
    131       0.9590      0.01023
    132       1.0977      0.00000
 k-point     4 :       0.5000    0.5000    0.0000
  band No.  band energies     occupation
    129       0.5387      1.00000
    130       0.7996      1.00000
    131       1.1414      0.00000
    132       1.2399      0.00000
 k-point     5 :       0.0000    0.5000    0.5000
  band No.  band energies     occupation
    129       0.4940      1.00000
    130       0.6814      1.00000
    131       0.9588      0.01049
    132       1.0974      0.00000
```

Its gap is 0.9588 − 0.8569 = 0.102 eV, and its least direct gap among these few points 0.116 eV. The hybrid then took these settings and cycles.

```
ENCUT = 500
NBANDS = 160
ISPIN = 2
GGA = PE
LHFCALC = True
HFSCREEN = 0.20787
PRECFOCK = Fast
```

```
       N       E                     dE             d eps       ncg     rms          rms(c)
DAV:   1    -0.282167938167E+03   -0.28217E+03   -0.40109E+00  4848   0.919E+00    0.867E+00
DAV:   2    -0.282218546969E+03   -0.50609E-01   -0.39086E-01  6032   0.293E+00    0.903E+00
DAV:   3    -0.282217293295E+03    0.12537E-02   -0.41157E-02  5440   0.831E-01    0.691E+00
DAV:   4    -0.282215180755E+03    0.21125E-02   -0.20093E-02  4192   0.496E-01    0.617E+00
DAV:   5    -0.282213644733E+03    0.15360E-02   -0.54832E-03  3136   0.374E-01    0.465E+00
DAV:   6    -0.282212783471E+03    0.86126E-03   -0.34684E-03  2976   0.328E-01    0.359E+00
DAV:   7    -0.282212182307E+03    0.60116E-03   -0.10773E-03  2288   0.305E-01    0.273E+00
DAV:   8    -0.282211779177E+03    0.40313E-03   -0.80360E-04  2112   0.300E-01    0.205E+00
DAV:   9    -0.282211604451E+03    0.17473E-03   -0.14990E-03  2304   0.313E-01
   1 F= -.28221160E+03 E0= -.28221160E+03  d E =-.461250E-24  mag=    16.0000
```

These are its levels at every point that was run.

```
 spin component 1
 k-point     1 :       0.0000    0.0000    0.0000
  band No.  band energies     occupation
    145      -0.3072      1.00000
    146       0.1248      1.00000
    147       5.5162      0.00000
    148       5.8276      0.00000
 k-point     2 :       0.5000    0.0000    0.0000
  band No.  band energies     occupation
    145      -0.0947      1.00000
    146       0.1294      1.00000
    147       5.6441      0.00000
    148       5.7897      0.00000
 k-point     3 :       0.0000    0.5000    0.0000
  band No.  band energies     occupation
    145      -0.2517      1.00000
    146      -0.0239      1.00000
    147       5.6467      0.00000
    148       5.8366      0.00000
 k-point     4 :       0.5000    0.5000    0.0000
  band No.  band energies     occupation
    145      -0.1988      1.00000
    146       0.0883      1.00000
    147       5.8217      0.00000
    148       5.9563      0.00000
 k-point     5 :       0.0000    0.5000    0.5000
  band No.  band energies     occupation
    145      -0.2519      1.00000
    146      -0.0240      1.00000
    147       5.6465      0.00000
    148       5.8358      0.00000
 spin component 2
 k-point     1 :       0.0000    0.0000    0.0000
  band No.  band energies     occupation
    129      -0.3069      1.00000
    130       0.1258      1.00000
    131       1.6408      0.00000
    132       1.7331      0.00000
 k-point     2 :       0.5000    0.0000    0.0000
  band No.  band energies     occupation
    129      -0.0943      1.00000
    130       0.1298      1.00000
    131       1.8126      0.00000
    132       1.9656      0.00000
 k-point     3 :       0.0000    0.5000    0.0000
  band No.  band energies     occupation
    129      -0.2506      1.00000
    130      -0.0232      1.00000
    131       1.6327      0.00000
    132       1.7865      0.00000
 k-point     4 :       0.5000    0.5000    0.0000
  band No.  band energies     occupation
    129      -0.1976      1.00000
    130       0.0892      1.00000
    131       1.8467      0.00000
    132       1.9605      0.00000
 k-point     5 :       0.0000    0.5000    0.5000
  band No.  band energies     occupation
    129      -0.2507      1.00000
    130      -0.0233      1.00000
    131       1.6326      0.00000
    132       1.7865      0.00000
```

The valence top lies at (0.5, 0, 0) in spin 2 and the conduction bottom at (0, 0.5, 0.5) in spin 2, so the gap is 1.6326 − 0.1298 = 1.503 eV. Among these points the least direct gap is 1.515 eV, at Γ. At the same settings the hybrid thus changes the gap by +1.401 eV. Those settings, with no rVV10, a lower cutoff and fewer points, take the gap from r²SCAN+rVV10's 0.108 to 0.102 eV, which no error bar here covers. Against the gap of the spectrum's own bands, HSE06's lies 1.5028 − 0.1078 = 1.3950 eV higher. Moving all their empty levels up by that puts their least direct gap at 0.122 + 1.395 = 1.52 eV.

These are the gaps within each spin, from the levels of those two runs.

| Spin | r²SCAN (eV) | HSE06 (eV) | Change |
| --- | --- | --- | --- |
| 1 | 4.022 | 5.386 | +1.364 |
| 2 | 0.102 | 1.503 | +1.401 |

For an error bar both were run again on a 2×1×1 mesh. First r²SCAN, then HSE06:

```
 spin component 2
 k-point     2 :       0.5000    0.0000    0.0000
  band No.  band energies     occupation
    129       0.6166      1.00000
    130       0.8525      0.99833
    131       1.1206      0.00000
    132       1.2520      0.00000
 spin component 2
 k-point     3 :       0.0000    0.5000    0.5000
  band No.  band energies     occupation
    129       0.4898      1.00000
    130       0.6768      1.00000
    131       0.9644      0.00961
    132       1.1034      0.00000
```

```
 spin component 2
 k-point     2 :       0.5000    0.0000    0.0000
  band No.  band energies     occupation
    129      -0.1025      1.00000
    130       0.1000      1.00000
    131       1.8145      0.00000
    132       1.9636      0.00000
 spin component 2
 k-point     3 :       0.0000    0.5000    0.5000
  band No.  band energies     occupation
    129      -0.1821      1.00000
    130       0.0472      1.00000
    131       1.6340      0.00000
    132       1.7877      0.00000
```

Here the gaps are 0.9644 − 0.8525 = 0.112 eV and 1.6340 − 0.1000 = 1.534 eV, so the hybrid's change is +1.422 eV. HSE06's gaps on the two meshes differ by |1.5028 − 1.5340| = 0.0312 eV.

Heavy atoms' orbitals make up part of the band edges, but the run with spin–orbit coupling gave no result, because the electrons didn't settle.

#### Which transitions are allowed

A transition's oscillator strength along an axis is f = ΔE |r|² / (ħ²/2m), with r the dipole between its two states, read from VASP's file WAVEDER. It is added up over degenerate levels, for one spin. ħ²/2m is 3.810 eV Å². Here and below, physical constants are CODATA's. V1 is the highest filled band and C1 the lowest empty one. Here a transition counts as allowed if f reaches 0.05 along some axis, as forbidden if it stays under 0.001, and as weak in between. These are the lowest at the points of the further run, among those from at most the 11 highest filled bands to at most the 7 lowest empty ones, with r²SCAN+rVV10's own energies.

At Γ:

| ΔE (eV) | Spin | From | To | r² along x, y, z (Å²) | f along x | f along y | f along z | Kind |
| --- | --- | --- | --- | --- | --- | --- | --- | --- |
| 0.123 | 2 | V1 (O p 79%) | C1 (O p 96%) | 0.1237, 0.0080, 0.1013 | 0.0040 | 0.0003 | 0.0033 | weak |
| 0.204 | 2 | V1 (O p 79%) | C2 (O p 97%) | 0.0056, 0.0294, 0.0829 | 0.0003 | 0.0016 | 0.0044 | weak |
| 0.273 | 2 | V1 (O p 79%) | C3 (O p 96%) | 0.0021, 0.0043, 0.0001 | 0.0001 | 0.0003 | 0.0000 | forbidden |
| 0.457 | 2 | V1 (O p 79%) | C4 (O p 97%) | 0.0004, 0.0003, 0.0056 | 0.0001 | 0.0000 | 0.0007 | forbidden |
| 0.501 | 2 | V1 (O p 79%) | C5 (O p 97%) | 0.0033, 0.0001, 0.0025 | 0.0004 | 0.0000 | 0.0003 | forbidden |
| 0.566 | 2 | V2 (O p 81%) | C1 (O p 96%) | 0.0019, 0.0027, 0.1241 | 0.0003 | 0.0004 | 0.0184 | weak |
| 0.587 | 2 | V1 (O p 79%) | C6 (O p 97%) | 0.0001, 0.0004, 0.0002 | 0.0000 | 0.0001 | 0.0000 | forbidden |
| 0.648 | 2 | V2 (O p 81%) | C2 (O p 97%) | 0.0019, 0.0107, 0.0226 | 0.0003 | 0.0018 | 0.0038 | weak |
| 0.666 | 2 | V3 (O p 80%) | C1 (O p 96%) | 0.0022, 0.0014, 0.0348 | 0.0004 | 0.0002 | 0.0061 | weak |
| 0.692 | 2 | V1 (O p 79%) | C7 (O p 97%) | 0.0005, 0.0001, 0.0000 | 0.0001 | 0.0000 | 0.0000 | forbidden |
| 0.716 | 2 | V2 (O p 81%) | C3 (O p 96%) | 0.0022, 0.0058, 0.0095 | 0.0004 | 0.0011 | 0.0018 | weak |
| 0.748 | 2 | V3 (O p 80%) | C2 (O p 97%) | 0.0000, 0.0059, 0.0198 | 0.0000 | 0.0011 | 0.0039 | weak |

At (0.5, 0, 0):

| ΔE (eV) | Spin | From | To | r² along x, y, z (Å²) | f along x | f along y | f along z | Kind |
| --- | --- | --- | --- | --- | --- | --- | --- | --- |
| 0.267 | 2 | V1 (O p 78% and Er p 11%) | C1 (O p 97%) | 0.0000, 0.0104, 0.0735 | 0.0000 | 0.0007 | 0.0052 | weak |
| 0.402 | 2 | V1 (O p 78% and Er p 11%) | C2 (O p 97%) | 0.0089, 0.0002, 0.0072 | 0.0009 | 0.0000 | 0.0008 | forbidden |
| 0.472 | 2 | V1 (O p 78% and Er p 11%) | C3 (O p 97%) | 0.0021, 0.0007, 0.0052 | 0.0003 | 0.0001 | 0.0006 | forbidden |
| 0.493 | 2 | V1 (O p 78% and Er p 11%) | C4 (O p 97%) | 0.0095, 0.0002, 0.0201 | 0.0012 | 0.0000 | 0.0026 | weak |
| 0.504 | 2 | V2 (O p 86%) | C1 (O p 97%) | 0.0001, 0.0011, 0.0200 | 0.0000 | 0.0001 | 0.0027 | weak |
| 0.587 | 2 | V1 (O p 78% and Er p 11%) | C5 (O p 97%) | 0.0025, 0.0000, 0.0056 | 0.0004 | 0.0000 | 0.0009 | forbidden |
| 0.620 | 2 | V1 (O p 78% and Er p 11%) | C6 (O p 97%) | 0.0000, 0.0001, 0.0131 | 0.0000 | 0.0000 | 0.0021 | weak |
| 0.639 | 2 | V2 (O p 86%) | C2 (O p 97%) | 0.0000, 0.0017, 0.0200 | 0.0000 | 0.0003 | 0.0034 | weak |
| 0.663 | 2 | V1 (O p 78% and Er p 11%) | C7 (O p 98%) | 0.0001, 0.0000, 0.0002 | 0.0000 | 0.0000 | 0.0000 | forbidden |
| 0.710 | 2 | V2 (O p 86%) | C3 (O p 97%) | 0.0024, 0.0000, 0.0212 | 0.0004 | 0.0000 | 0.0040 | weak |
| 0.731 | 2 | V2 (O p 86%) | C4 (O p 97%) | 0.0000, 0.0035, 0.0224 | 0.0000 | 0.0007 | 0.0043 | weak |
| 0.782 | 2 | V3 (O p 80%) | C1 (O p 97%) | 0.0001, 0.0046, 0.0204 | 0.0000 | 0.0009 | 0.0042 | weak |

At (0, 0.5, 0.5):

| ΔE (eV) | Spin | From | To | r² along x, y, z (Å²) | f along x | f along y | f along z | Kind |
| --- | --- | --- | --- | --- | --- | --- | --- | --- |
| 0.285 | 2 | V1 (O p 85%) | C1 (O p 96%) | 0.0036, 0.0264, 0.0105 | 0.0003 | 0.0020 | 0.0008 | weak |
| 0.427 | 2 | V1 (O p 85%) | C2 (O p 97%) | 0.0099, 0.0100, 0.0688 | 0.0011 | 0.0011 | 0.0077 | weak |
| 0.467 | 2 | V1 (O p 85%) | C3 (O p 97%) | 0.0012, 0.0005, 0.0457 | 0.0001 | 0.0001 | 0.0056 | weak |
| 0.472 | 2 | V2 (O p 82%) | C1 (O p 96%) | 0.0108, 0.0125, 0.0326 | 0.0013 | 0.0015 | 0.0040 | weak |
| 0.527 | 2 | V3 (O p 76%) | C1 (O p 96%) | 0.0056, 0.0238, 0.0011 | 0.0008 | 0.0033 | 0.0001 | weak |
| 0.550 | 2 | V1 (O p 85%) | C4 (O p 97%) | 0.0006, 0.0011, 0.0119 | 0.0001 | 0.0001 | 0.0017 | weak |
| 0.614 | 2 | V2 (O p 82%) | C2 (O p 97%) | 0.0004, 0.0006, 0.0000 | 0.0001 | 0.0001 | 0.0000 | forbidden |
| 0.653 | 2 | V2 (O p 82%) | C3 (O p 97%) | 0.0021, 0.0001, 0.0083 | 0.0003 | 0.0000 | 0.0014 | weak |
| 0.669 | 2 | V3 (O p 76%) | C2 (O p 97%) | 0.0018, 0.0058, 0.0490 | 0.0003 | 0.0010 | 0.0086 | weak |
| 0.701 | 2 | V1 (O p 85%) | C5 (O p 97%) | 0.0000, 0.0008, 0.0003 | 0.0000 | 0.0001 | 0.0001 | forbidden |
| 0.709 | 2 | V3 (O p 76%) | C3 (O p 97%) | 0.0002, 0.0001, 0.0049 | 0.0000 | 0.0000 | 0.0009 | forbidden |
| 0.735 | 2 | V1 (O p 85%) | C6 (O p 97%) | 0.0047, 0.0007, 0.0001 | 0.0009 | 0.0001 | 0.0000 | forbidden |

The lowest transition, at Γ, goes from O p 79% to O p 96%. It is weak, with f = 0.004 along x. None of the transitions listed is allowed.

#### The spectrum

These are rows of VASP's imaginary part, every 0.1 eV and then every 0.5, on the 4×4×1 mesh, from just under the gap, before any shift.

```
  frequency dependent IMAGINARY DIELECTRIC FUNCTION (independent particle, no local field effects) density-density
     E(ev)      X         Y         Z
    0.000000   -0.000000   -0.000000   -0.000000
    0.100000    0.778338    1.349212    0.289178
    0.200000    0.327276    0.744118    0.312677
    0.300000    0.108073    0.242617    0.276640
    0.400000    0.061554    0.209102    0.361241
    0.500000    0.056482    0.389113    0.403439
    0.600000    0.052552    0.419469    0.415408
    0.700000    0.062491    0.243152    0.372742
    0.800000    0.069341    0.167337    0.279247
    0.900000    0.074499    0.094527    0.236842
    1.000000    0.068792    0.100720    0.222866
    1.100000    0.052131    0.086756    0.195543
    1.200000    0.038169    0.055115    0.172699
    1.300000    0.031048    0.046311    0.157551
    1.400000    0.029052    0.039343    0.153275
    1.500000    0.027460    0.040563    0.149116
    1.600000    0.029998    0.045339    0.155389
    1.700000    0.039769    0.059238    0.191484
    1.800000    0.060451    0.081504    0.306367
    1.900000    0.088097    0.113029    0.429276
    2.000000    0.099530    0.124363    0.471314
    2.100000    0.114480    0.124103    0.473172
    2.200000    0.137683    0.124213    0.443975
    2.300000    0.138058    0.136324    0.404198
    2.400000    0.124954    0.149983    0.419526
    2.500000    0.134508    0.147083    0.454132
    2.600000    0.139120    0.133239    0.422207
    2.700000    0.111714    0.102840    0.330941
    2.800000    0.068431    0.065703    0.225133
    2.900000    0.045480    0.046728    0.163034
    3.000000    0.038125    0.036329    0.125704
    3.100000    0.032436    0.029388    0.106508
    3.200000    0.025701    0.025385    0.089510
    3.300000    0.017406    0.022330    0.073358
    3.400000    0.011930    0.016326    0.061868
    3.500000    0.008848    0.011263    0.044050
    3.600000    0.005833    0.006952    0.024019
    3.700000    0.002774    0.002807    0.009175
    3.800000    0.001324    0.001189    0.003095
    3.900000    0.002197    0.004298    0.001478
    4.000000    0.009107    0.018696    0.002862
    4.100000    0.025118    0.034853    0.004068
    4.200000    0.047978    0.053184    0.011278
    4.300000    0.056705    0.066017    0.027126
    4.400000    0.032369    0.067855    0.023498
    4.500000    0.040305    0.069221    0.019032
    4.600000    0.069739    0.120430    0.025189
    4.700000    0.087264    0.191792    0.038687
    4.800000    0.090660    0.149643    0.051350
    4.900000    0.091901    0.070992    0.044107
    5.000000    0.075397    0.062357    0.054072
    5.100000    0.068124    0.055899    0.067819
    5.200000    0.088029    0.068944    0.097471
    5.300000    0.115904    0.113962    0.118974
    5.400000    0.134207    0.168424    0.151518
    5.500000    0.129066    0.187065    0.181732
    5.600000    0.164905    0.227865    0.297540
    5.700000    0.191180    0.245813    0.353064
    5.800000    0.250440    0.330964    0.429701
    5.900000    0.312184    0.491857    0.628374
    6.000000    0.393620    0.691604    0.803319
    6.100000    0.414629    0.600887    0.771371
    6.200000    0.494339    0.526668    0.697792
    6.300000    0.688282    0.543533    0.734881
    6.400000    0.861194    0.643716    0.831523
    6.500000    1.139552    0.816770    0.950409
    6.600000    1.386688    0.847715    0.924915
    6.700000    1.353000    1.012559    0.864673
    6.800000    1.232637    1.139764    0.802412
    6.900000    1.142471    1.285653    0.952320
    7.000000    1.221369    1.370602    1.140919
    7.100000    1.279567    1.446330    1.580458
    7.200000    1.503224    1.850393    2.180976
    7.300000    1.863589    2.607874    2.590980
    7.400000    2.008684    3.203156    3.027760
    7.500000    2.068889    3.597613    3.686018
    7.600000    2.117498    3.885853    5.217418
    7.700000    2.031311    3.817124    5.700514
    7.800000    1.989755    3.687772    4.743348
    7.900000    1.972628    3.239426    3.774584
    8.000000    2.047654    2.881434    3.221958
    8.100000    2.108256    2.737880    2.989062
    8.200000    2.170444    2.386590    2.816507
    8.300000    2.191723    2.168840    2.744324
    8.400000    2.217663    2.116988    2.495782
    8.500000    2.208822    2.151089    2.265675
    8.600000    2.168842    2.193916    2.278512
    8.700000    2.128991    2.239888    2.367856
    8.800000    2.143488    2.236258    2.387710
    8.900000    2.130446    2.153549    2.490335
    9.000000    2.073720    2.163797    2.523300
    9.100000    2.140814    2.259271    2.469124
    9.200000    2.140175    2.239057    2.505323
    9.300000    2.042161    2.272572    2.504248
    9.400000    2.014409    2.425440    2.482943
    9.500000    2.005011    2.530036    2.864258
    9.600000    2.267699    2.955731    4.868181
    9.700000    2.473394    3.255810    6.449480
    9.800000    2.344852    2.847743    5.090102
    9.900000    2.088693    2.244404    2.752949
   10.000000    2.088353    2.097969    2.003006
   10.100000    2.098566    2.114534    1.973340
   10.500000    2.095145    2.304938    1.907924
   11.000000    2.534930    2.354012    1.726583
   11.500000    2.147331    1.977665    1.706395
   12.000000    1.770452    1.532255    1.407733
   12.500000    1.309471    1.180736    1.060911
   13.000000    1.187120    1.009079    0.882382
   13.500000    1.113414    0.997258    0.876039
   14.000000    1.046565    0.945423    0.932592
   14.500000    0.986179    0.951392    1.002753
   15.000000    1.384129    1.304879    1.252038
   15.500000    2.086069    2.113444    2.226667
   16.000000    1.740251    2.044017    2.012708
   16.500000    1.551710    1.806605    1.976417
   17.000000    1.518794    1.682565    1.690004
   17.500000    1.430974    1.573767    1.397845
   18.000000    1.261482    1.471992    1.392663
   18.500000    1.275446    1.504391    1.464376
   19.000000    1.490933    1.632109    1.521820
   19.500000    1.456383    1.582973    1.633124
   20.000000    1.347094    1.424950    1.618038
   20.500000    1.210152    1.271299    1.396003
   21.000000    1.025003    1.039750    1.183685
   21.500000    0.832302    0.854712    1.000826
   22.000000    0.771776    0.754781    0.762995
   22.500000    0.667126    0.652543    0.650778
   23.000000    0.632891    0.580376    0.654494
   23.500000    0.617008    0.580345    0.614970
```

Every transition under 30 eV was moved up by the 1.395 eV that brings the gap to HSE06's, with its dipole kept, and ε₁ was found again. That takes the mean static permittivity from 2.85 to 2.52, with principal values from 2.35 to 2.70.

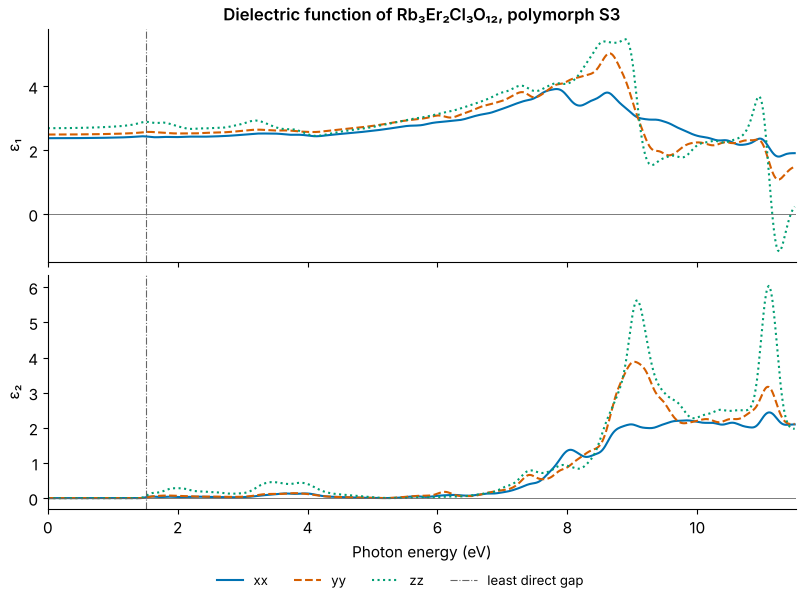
The real (top) and imaginary (bottom) diagonal parts of the dielectric tensor from independent transitions in r²SCAN+rVV10, moved up by 1.40 eV to HSE06's gap, smoothed by 0.05 eV.

The table gives the tensor that results, in the axes above, each value as a mean over 0.02 eV. The complex index is n + ik = √ε, the absorption coefficient is α = 4πk/λ, and the reflectance face on is |(√ε − 1)/(√ε + 1)|². In the table n, k and α are those of the mean of the tensor's diagonal, and R is the mean over its three principal polarisations.

| Energy (eV) | ε₁ xx | ε₁ yy | ε₁ zz | ε₁ xy | ε₁ xz | ε₁ yz | ε₂ xx | ε₂ yy | ε₂ zz | ε₂ xy | ε₂ xz | ε₂ yz | n | k | α (1/µm) | R (%) |
| --- | --- | --- | --- | --- | --- | --- | --- | --- | --- | --- | --- | --- | --- | --- | --- | --- |
| 0.0 | 2.37 | 2.49 | 2.69 | 0.04 | -0.05 | 0.00 | 0.00 | 0.00 | 0.00 | 0.00 | 0.00 | 0.00 | 1.587 | 0.000 | 0.00 | 5.1 |
| 0.5 | 2.38 | 2.49 | 2.70 | 0.04 | -0.05 | 0.00 | 0.00 | 0.00 | 0.00 | 0.00 | 0.00 | 0.00 | 1.588 | 0.000 | 0.00 | 5.2 |
| 0.6 | 2.38 | 2.50 | 2.70 | 0.04 | -0.06 | 0.00 | 0.00 | 0.00 | 0.00 | 0.00 | 0.00 | 0.00 | 1.589 | 0.000 | 0.00 | 5.2 |
| 0.7 | 2.38 | 2.50 | 2.71 | 0.04 | -0.06 | 0.00 | 0.00 | 0.00 | 0.00 | 0.00 | 0.00 | 0.00 | 1.591 | 0.000 | 0.00 | 5.2 |
| 0.8 | 2.39 | 2.50 | 2.72 | 0.04 | -0.06 | 0.00 | 0.00 | 0.00 | 0.00 | 0.00 | 0.00 | 0.00 | 1.592 | 0.000 | 0.00 | 5.2 |
| 0.9 | 2.39 | 2.51 | 2.72 | 0.04 | -0.06 | 0.00 | 0.00 | 0.00 | 0.00 | 0.00 | 0.00 | 0.00 | 1.594 | 0.000 | 0.00 | 5.2 |
| 1.0 | 2.39 | 2.51 | 2.74 | 0.04 | -0.06 | 0.00 | 0.00 | 0.00 | 0.00 | 0.00 | 0.00 | 0.00 | 1.596 | 0.000 | 0.00 | 5.3 |
| 1.1 | 2.40 | 2.52 | 2.75 | 0.05 | -0.06 | 0.00 | 0.00 | 0.00 | 0.00 | 0.00 | 0.00 | 0.00 | 1.598 | 0.000 | 0.00 | 5.3 |
| 1.2 | 2.40 | 2.52 | 2.77 | 0.05 | -0.06 | -0.01 | 0.00 | 0.00 | 0.00 | 0.00 | 0.00 | 0.00 | 1.601 | 0.000 | 0.00 | 5.3 |
| 1.3 | 2.41 | 2.53 | 2.79 | 0.05 | -0.07 | -0.01 | 0.00 | 0.00 | 0.00 | 0.00 | 0.00 | 0.00 | 1.606 | 0.000 | 0.00 | 5.4 |
| 1.4 | 2.44 | 2.55 | 2.85 | 0.06 | -0.09 | -0.03 | 0.00 | 0.00 | 0.00 | 0.00 | 0.00 | 0.00 | 1.615 | 0.000 | 0.00 | 5.5 |
| 1.5 | 2.44 | 2.57 | 2.90 | 0.06 | -0.08 | -0.04 | 0.00 | 0.00 | 0.00 | 0.00 | 0.00 | 0.00 | 1.623 | 0.000 | 0.00 | 5.6 |
| 1.6 | 2.41 | 2.57 | 2.86 | 0.05 | -0.05 | -0.02 | 0.05 | 0.05 | 0.16 | 0.02 | -0.03 | -0.06 | 1.617 | 0.027 | 0.43 | 5.6 |
| 1.7 | 2.40 | 2.55 | 2.85 | 0.04 | -0.06 | 0.00 | 0.03 | 0.07 | 0.15 | 0.01 | -0.02 | -0.05 | 1.613 | 0.025 | 0.44 | 5.5 |
| 1.8 | 2.42 | 2.54 | 2.87 | 0.05 | -0.07 | 0.00 | 0.04 | 0.07 | 0.22 | 0.02 | -0.03 | -0.07 | 1.616 | 0.033 | 0.61 | 5.6 |
| 1.9 | 2.41 | 2.53 | 2.81 | 0.03 | -0.05 | 0.03 | 0.04 | 0.07 | 0.28 | 0.02 | -0.04 | -0.08 | 1.607 | 0.041 | 0.79 | 5.5 |
| 2.0 | 2.41 | 2.52 | 2.75 | 0.03 | -0.05 | 0.06 | 0.03 | 0.06 | 0.28 | 0.01 | -0.03 | -0.06 | 1.600 | 0.039 | 0.79 | 5.4 |
| 2.1 | 2.42 | 2.52 | 2.69 | 0.04 | -0.05 | 0.06 | 0.03 | 0.06 | 0.28 | 0.01 | -0.03 | -0.04 | 1.596 | 0.038 | 0.81 | 5.3 |
| 2.2 | 2.42 | 2.52 | 2.66 | 0.03 | -0.05 | 0.07 | 0.04 | 0.05 | 0.22 | 0.01 | -0.04 | -0.03 | 1.592 | 0.033 | 0.73 | 5.2 |
| 2.3 | 2.42 | 2.53 | 2.68 | 0.03 | -0.04 | 0.07 | 0.04 | 0.04 | 0.19 | 0.01 | -0.04 | -0.01 | 1.595 | 0.029 | 0.67 | 5.3 |
| 2.4 | 2.42 | 2.54 | 2.68 | 0.03 | -0.02 | 0.05 | 0.04 | 0.04 | 0.19 | 0.00 | -0.04 | 0.00 | 1.596 | 0.028 | 0.68 | 5.3 |
| 2.5 | 2.43 | 2.55 | 2.69 | 0.04 | -0.02 | 0.05 | 0.03 | 0.04 | 0.17 | 0.01 | -0.02 | 0.00 | 1.598 | 0.026 | 0.66 | 5.3 |
| 2.6 | 2.43 | 2.55 | 2.69 | 0.03 | -0.02 | 0.05 | 0.03 | 0.04 | 0.17 | 0.01 | -0.02 | 0.00 | 1.600 | 0.025 | 0.66 | 5.3 |
| 2.7 | 2.44 | 2.56 | 2.70 | 0.03 | -0.03 | 0.05 | 0.03 | 0.04 | 0.15 | 0.00 | -0.02 | 0.00 | 1.602 | 0.022 | 0.61 | 5.4 |
| 2.8 | 2.45 | 2.57 | 2.73 | 0.04 | -0.02 | 0.05 | 0.02 | 0.03 | 0.12 | 0.00 | -0.01 | 0.00 | 1.608 | 0.019 | 0.53 | 5.4 |
| 2.9 | 2.47 | 2.59 | 2.78 | 0.04 | -0.02 | 0.05 | 0.02 | 0.04 | 0.13 | 0.00 | -0.01 | 0.00 | 1.616 | 0.019 | 0.57 | 5.6 |
| 3.0 | 2.48 | 2.60 | 2.82 | 0.04 | -0.02 | 0.06 | 0.03 | 0.04 | 0.14 | 0.00 | -0.01 | 0.00 | 1.624 | 0.021 | 0.63 | 5.7 |
| 3.1 | 2.50 | 2.63 | 2.90 | 0.05 | -0.01 | 0.07 | 0.04 | 0.05 | 0.17 | 0.00 | 0.00 | 0.01 | 1.636 | 0.027 | 0.84 | 5.8 |
| 3.2 | 2.52 | 2.64 | 2.94 | 0.06 | -0.02 | 0.06 | 0.06 | 0.08 | 0.29 | 0.01 | 0.02 | 0.03 | 1.644 | 0.042 | 1.37 | 6.0 |
| 3.3 | 2.52 | 2.64 | 2.89 | 0.05 | -0.05 | 0.05 | 0.08 | 0.11 | 0.40 | 0.03 | 0.03 | 0.03 | 1.639 | 0.060 | 1.99 | 5.9 |
| 3.4 | 2.52 | 2.62 | 2.81 | 0.03 | -0.06 | 0.06 | 0.09 | 0.12 | 0.45 | 0.03 | 0.01 | 0.03 | 1.629 | 0.068 | 2.35 | 5.8 |
| 3.5 | 2.52 | 2.61 | 2.72 | 0.02 | -0.07 | 0.05 | 0.11 | 0.12 | 0.46 | 0.02 | 0.00 | 0.05 | 1.619 | 0.071 | 2.51 | 5.7 |
| 3.6 | 2.51 | 2.62 | 2.66 | 0.03 | -0.07 | 0.04 | 0.13 | 0.12 | 0.43 | 0.01 | -0.02 | 0.05 | 1.613 | 0.070 | 2.55 | 5.6 |
| 3.7 | 2.48 | 2.62 | 2.66 | 0.03 | -0.04 | 0.04 | 0.13 | 0.13 | 0.39 | 0.01 | -0.02 | 0.05 | 1.609 | 0.068 | 2.56 | 5.5 |
| 3.8 | 2.48 | 2.60 | 2.65 | 0.02 | -0.04 | 0.03 | 0.12 | 0.14 | 0.42 | 0.02 | -0.01 | 0.06 | 1.607 | 0.071 | 2.72 | 5.5 |
| 3.9 | 2.48 | 2.58 | 2.58 | 0.01 | -0.05 | 0.02 | 0.13 | 0.13 | 0.45 | 0.01 | -0.01 | 0.06 | 1.598 | 0.074 | 2.92 | 5.4 |
| 4.0 | 2.46 | 2.57 | 2.50 | 0.02 | -0.04 | 0.00 | 0.14 | 0.12 | 0.41 | -0.02 | -0.02 | 0.07 | 1.585 | 0.069 | 2.82 | 5.2 |
| 4.1 | 2.43 | 2.57 | 2.44 | 0.04 | -0.04 | -0.02 | 0.11 | 0.09 | 0.32 | -0.01 | -0.01 | 0.05 | 1.576 | 0.055 | 2.27 | 5.1 |
| 4.2 | 2.44 | 2.58 | 2.46 | 0.04 | -0.05 | -0.02 | 0.07 | 0.06 | 0.22 | 0.00 | -0.01 | 0.03 | 1.579 | 0.037 | 1.55 | 5.1 |
| 4.3 | 2.47 | 2.60 | 2.50 | 0.04 | -0.05 | -0.01 | 0.04 | 0.05 | 0.16 | 0.00 | -0.01 | 0.03 | 1.588 | 0.026 | 1.14 | 5.2 |
| 4.4 | 2.49 | 2.62 | 2.54 | 0.04 | -0.05 | -0.01 | 0.04 | 0.04 | 0.12 | 0.00 | -0.01 | 0.02 | 1.597 | 0.021 | 0.92 | 5.3 |
| 4.5 | 2.51 | 2.65 | 2.58 | 0.04 | -0.05 | -0.01 | 0.03 | 0.03 | 0.11 | -0.01 | -0.01 | 0.02 | 1.605 | 0.017 | 0.79 | 5.4 |
| 4.6 | 2.52 | 2.67 | 2.61 | 0.04 | -0.04 | -0.01 | 0.03 | 0.03 | 0.09 | -0.01 | -0.01 | 0.01 | 1.612 | 0.014 | 0.67 | 5.5 |
| 4.7 | 2.54 | 2.69 | 2.64 | 0.04 | -0.04 | -0.01 | 0.02 | 0.02 | 0.07 | -0.01 | -0.01 | 0.01 | 1.619 | 0.012 | 0.55 | 5.6 |
| 4.8 | 2.56 | 2.71 | 2.66 | 0.05 | -0.04 | -0.01 | 0.01 | 0.02 | 0.06 | -0.01 | -0.01 | 0.01 | 1.626 | 0.009 | 0.44 | 5.7 |
| 4.9 | 2.58 | 2.73 | 2.69 | 0.05 | -0.04 | -0.01 | 0.01 | 0.01 | 0.04 | -0.01 | 0.00 | 0.01 | 1.634 | 0.006 | 0.32 | 5.8 |
| 5.0 | 2.61 | 2.76 | 2.72 | 0.05 | -0.04 | -0.01 | 0.01 | 0.01 | 0.02 | 0.00 | 0.00 | 0.00 | 1.642 | 0.004 | 0.18 | 5.9 |
| 5.1 | 2.63 | 2.79 | 2.77 | 0.05 | -0.05 | 0.00 | 0.00 | 0.00 | 0.01 | 0.00 | 0.00 | 0.00 | 1.652 | 0.001 | 0.08 | 6.0 |
| 5.2 | 2.66 | 2.82 | 2.81 | 0.06 | -0.05 | 0.00 | 0.00 | 0.00 | 0.00 | 0.00 | 0.00 | 0.00 | 1.662 | 0.001 | 0.03 | 6.2 |
| 5.3 | 2.69 | 2.86 | 2.85 | 0.06 | -0.05 | -0.01 | 0.00 | 0.01 | 0.00 | 0.00 | 0.00 | 0.00 | 1.673 | 0.001 | 0.05 | 6.3 |
| 5.4 | 2.72 | 2.90 | 2.89 | 0.06 | -0.05 | -0.01 | 0.01 | 0.02 | 0.00 | 0.01 | 0.00 | -0.01 | 1.684 | 0.004 | 0.19 | 6.5 |
| 5.5 | 2.75 | 2.93 | 2.93 | 0.06 | -0.05 | 0.00 | 0.03 | 0.04 | 0.00 | 0.02 | 0.00 | -0.01 | 1.694 | 0.007 | 0.37 | 6.6 |
| 5.6 | 2.77 | 2.95 | 2.97 | 0.05 | -0.05 | 0.00 | 0.05 | 0.05 | 0.01 | 0.03 | 0.00 | -0.02 | 1.702 | 0.011 | 0.63 | 6.8 |
| 5.7 | 2.77 | 2.97 | 3.01 | 0.03 | -0.05 | 0.01 | 0.05 | 0.07 | 0.03 | 0.02 | -0.01 | -0.03 | 1.708 | 0.014 | 0.82 | 6.8 |
| 5.8 | 2.80 | 3.00 | 3.04 | 0.03 | -0.05 | 0.02 | 0.03 | 0.07 | 0.02 | 0.01 | 0.00 | -0.02 | 1.716 | 0.012 | 0.71 | 6.9 |
| 5.9 | 2.85 | 3.04 | 3.08 | 0.02 | -0.05 | 0.01 | 0.04 | 0.07 | 0.02 | 0.03 | 0.01 | -0.01 | 1.729 | 0.013 | 0.76 | 7.1 |
| 6.0 | 2.88 | 3.10 | 3.13 | -0.01 | -0.06 | -0.01 | 0.07 | 0.12 | 0.02 | 0.00 | 0.01 | -0.03 | 1.742 | 0.021 | 1.26 | 7.3 |
| 6.1 | 2.89 | 3.06 | 3.18 | 0.01 | -0.06 | 0.00 | 0.08 | 0.19 | 0.04 | -0.04 | 0.02 | -0.07 | 1.745 | 0.030 | 1.85 | 7.4 |
| 6.2 | 2.91 | 3.01 | 3.22 | 0.03 | -0.07 | 0.05 | 0.09 | 0.14 | 0.05 | -0.05 | 0.02 | -0.07 | 1.746 | 0.027 | 1.68 | 7.4 |
| 6.3 | 2.93 | 3.06 | 3.27 | 0.06 | -0.08 | 0.07 | 0.09 | 0.06 | 0.04 | -0.05 | 0.02 | -0.04 | 1.757 | 0.019 | 1.20 | 7.5 |
| 6.4 | 2.96 | 3.15 | 3.34 | 0.07 | -0.09 | 0.06 | 0.07 | 0.06 | 0.05 | -0.04 | 0.03 | -0.03 | 1.775 | 0.017 | 1.12 | 7.8 |
| 6.5 | 3.02 | 3.21 | 3.40 | 0.08 | -0.11 | 0.08 | 0.07 | 0.05 | 0.07 | -0.02 | 0.02 | -0.03 | 1.793 | 0.017 | 1.15 | 8.1 |
| 6.6 | 3.08 | 3.31 | 3.47 | 0.07 | -0.11 | 0.08 | 0.09 | 0.07 | 0.10 | -0.02 | 0.01 | -0.02 | 1.813 | 0.024 | 1.60 | 8.4 |
| 6.7 | 3.13 | 3.38 | 3.54 | 0.07 | -0.12 | 0.08 | 0.12 | 0.12 | 0.12 | -0.01 | 0.01 | -0.02 | 1.831 | 0.032 | 2.19 | 8.6 |
| 6.8 | 3.16 | 3.43 | 3.62 | 0.06 | -0.13 | 0.10 | 0.13 | 0.17 | 0.15 | -0.02 | 0.00 | -0.03 | 1.845 | 0.041 | 2.84 | 8.8 |
| 6.9 | 3.23 | 3.49 | 3.73 | 0.06 | -0.15 | 0.15 | 0.13 | 0.19 | 0.19 | -0.04 | 0.01 | -0.01 | 1.866 | 0.045 | 3.18 | 9.1 |
| 7.0 | 3.29 | 3.54 | 3.82 | 0.07 | -0.19 | 0.18 | 0.16 | 0.23 | 0.30 | -0.05 | -0.02 | 0.03 | 1.886 | 0.061 | 4.35 | 9.4 |
| 7.1 | 3.37 | 3.64 | 3.86 | 0.07 | -0.20 | 0.19 | 0.19 | 0.25 | 0.36 | -0.03 | -0.07 | 0.07 | 1.904 | 0.070 | 5.02 | 9.7 |
| 7.2 | 3.45 | 3.76 | 3.98 | 0.05 | -0.20 | 0.23 | 0.25 | 0.34 | 0.44 | -0.06 | -0.12 | 0.14 | 1.933 | 0.089 | 6.46 | 10.2 |
| 7.3 | 3.52 | 3.84 | 4.04 | 0.06 | -0.16 | 0.21 | 0.31 | 0.51 | 0.64 | -0.13 | -0.18 | 0.27 | 1.954 | 0.125 | 9.22 | 10.6 |
| 7.4 | 3.57 | 3.73 | 3.93 | 0.16 | -0.09 | 0.07 | 0.40 | 0.70 | 0.80 | -0.19 | -0.20 | 0.39 | 1.942 | 0.163 | 12.22 | 10.6 |
| 7.5 | 3.62 | 3.62 | 3.83 | 0.28 | -0.02 | -0.13 | 0.42 | 0.60 | 0.77 | -0.13 | -0.20 | 0.34 | 1.927 | 0.155 | 11.77 | 10.4 |
| 7.6 | 3.78 | 3.74 | 3.89 | 0.31 | 0.03 | -0.17 | 0.50 | 0.53 | 0.70 | -0.03 | -0.13 | 0.19 | 1.956 | 0.147 | 11.36 | 10.7 |
| 7.7 | 3.87 | 3.88 | 4.00 | 0.27 | 0.02 | -0.12 | 0.70 | 0.55 | 0.74 | 0.01 | -0.11 | 0.15 | 1.986 | 0.166 | 12.97 | 11.2 |
| 7.8 | 3.91 | 4.05 | 4.10 | 0.31 | 0.07 | -0.11 | 0.88 | 0.66 | 0.84 | 0.02 | -0.09 | 0.19 | 2.015 | 0.197 | 15.54 | 11.7 |
| 7.9 | 3.91 | 4.07 | 4.08 | 0.30 | 0.07 | -0.20 | 1.15 | 0.82 | 0.96 | 0.12 | 0.02 | 0.21 | 2.019 | 0.242 | 19.35 | 12.0 |
| 8.0 | 3.70 | 4.16 | 4.07 | 0.23 | -0.02 | -0.28 | 1.38 | 0.86 | 0.92 | 0.12 | 0.08 | 0.15 | 2.011 | 0.262 | 21.24 | 12.0 |
| 8.1 | 3.44 | 4.26 | 4.18 | 0.22 | -0.10 | -0.33 | 1.36 | 1.03 | 0.86 | 0.10 | 0.02 | 0.05 | 2.008 | 0.270 | 22.21 | 12.0 |
| 8.2 | 3.37 | 4.29 | 4.42 | 0.27 | -0.06 | -0.31 | 1.23 | 1.15 | 0.82 | 0.05 | 0.00 | -0.05 | 2.025 | 0.263 | 21.83 | 12.1 |
| 8.3 | 3.47 | 4.36 | 4.74 | 0.37 | -0.08 | -0.25 | 1.15 | 1.30 | 0.97 | 0.12 | 0.06 | -0.09 | 2.066 | 0.276 | 23.19 | 12.7 |
| 8.4 | 3.58 | 4.41 | 5.04 | 0.39 | -0.17 | -0.24 | 1.23 | 1.38 | 1.17 | 0.21 | 0.07 | -0.08 | 2.105 | 0.299 | 25.49 | 13.4 |
| 8.5 | 3.66 | 4.65 | 5.39 | 0.40 | -0.24 | -0.29 | 1.28 | 1.46 | 1.63 | 0.32 | 0.00 | -0.11 | 2.163 | 0.336 | 28.97 | 14.3 |
| 8.6 | 3.84 | 5.02 | 5.40 | 0.35 | -0.23 | -0.33 | 1.52 | 1.88 | 2.20 | 0.47 | -0.10 | -0.23 | 2.221 | 0.421 | 36.66 | 15.6 |
| 8.7 | 3.71 | 5.03 | 5.36 | 0.21 | -0.18 | -0.24 | 1.88 | 2.65 | 2.62 | 0.57 | -0.11 | -0.42 | 2.233 | 0.534 | 47.07 | 16.6 |
| 8.8 | 3.48 | 4.61 | 5.36 | 0.08 | -0.22 | -0.05 | 2.01 | 3.22 | 3.05 | 0.55 | -0.09 | -0.42 | 2.208 | 0.625 | 55.78 | 17.1 |
| 8.9 | 3.32 | 4.20 | 5.56 | 0.02 | -0.28 | 0.00 | 2.07 | 3.61 | 3.74 | 0.57 | -0.21 | -0.38 | 2.206 | 0.712 | 64.19 | 17.9 |
| 9.0 | 3.13 | 3.54 | 5.00 | -0.11 | -0.17 | 0.04 | 2.11 | 3.91 | 5.34 | 0.63 | -0.37 | -0.39 | 2.159 | 0.878 | 80.06 | 19.2 |
| 9.1 | 3.00 | 2.92 | 2.94 | -0.30 | 0.00 | 0.16 | 2.03 | 3.84 | 5.76 | 0.55 | -0.33 | -0.44 | 1.978 | 0.980 | 90.36 | 19.4 |
| 9.2 | 2.97 | 2.38 | 1.72 | -0.38 | 0.06 | 0.32 | 2.00 | 3.68 | 4.74 | 0.42 | -0.26 | -0.34 | 1.811 | 0.959 | 89.43 | 18.5 |
| 9.3 | 2.95 | 1.97 | 1.47 | -0.45 | 0.07 | 0.32 | 1.98 | 3.22 | 3.73 | 0.32 | -0.20 | -0.17 | 1.702 | 0.874 | 82.41 | 16.6 |
| 9.4 | 2.96 | 2.00 | 1.67 | -0.49 | 0.06 | 0.24 | 2.05 | 2.87 | 3.20 | 0.16 | -0.18 | -0.17 | 1.688 | 0.801 | 76.33 | 15.0 |
| 9.5 | 2.89 | 1.86 | 1.76 | -0.43 | 0.11 | 0.29 | 2.11 | 2.73 | 2.98 | 0.01 | -0.19 | -0.20 | 1.667 | 0.781 | 75.20 | 14.4 |
| 9.6 | 2.82 | 1.83 | 1.84 | -0.34 | 0.17 | 0.38 | 2.18 | 2.39 | 2.82 | -0.07 | -0.09 | -0.16 | 1.649 | 0.747 | 72.64 | 13.5 |
| 9.7 | 2.70 | 1.97 | 1.80 | -0.27 | 0.10 | 0.42 | 2.20 | 2.17 | 2.74 | -0.11 | 0.01 | -0.03 | 1.636 | 0.724 | 71.21 | 12.8 |
| 9.8 | 2.63 | 2.14 | 1.75 | -0.18 | 0.03 | 0.35 | 2.21 | 2.12 | 2.48 | -0.14 | 0.02 | 0.08 | 1.631 | 0.696 | 69.11 | 12.1 |
| 9.9 | 2.52 | 2.22 | 1.96 | -0.10 | 0.00 | 0.28 | 2.21 | 2.16 | 2.26 | -0.13 | 0.00 | 0.09 | 1.639 | 0.674 | 67.63 | 11.7 |
| 10.0 | 2.45 | 2.25 | 2.17 | -0.04 | 0.00 | 0.24 | 2.17 | 2.20 | 2.28 | -0.08 | 0.02 | 0.09 | 1.655 | 0.670 | 67.91 | 11.7 |
| 10.1 | 2.41 | 2.23 | 2.24 | -0.05 | -0.05 | 0.18 | 2.14 | 2.25 | 2.38 | -0.05 | 0.04 | 0.05 | 1.659 | 0.680 | 69.56 | 11.9 |
| 10.2 | 2.37 | 2.15 | 2.27 | -0.01 | -0.09 | 0.23 | 2.15 | 2.24 | 2.40 | -0.03 | 0.02 | -0.02 | 1.653 | 0.684 | 70.75 | 12.0 |
| 10.3 | 2.30 | 2.16 | 2.30 | -0.03 | -0.13 | 0.31 | 2.12 | 2.15 | 2.50 | 0.00 | 0.03 | 0.01 | 1.650 | 0.685 | 71.49 | 11.9 |
| 10.4 | 2.32 | 2.26 | 2.22 | -0.02 | -0.21 | 0.31 | 2.07 | 2.17 | 2.51 | 0.02 | 0.01 | 0.04 | 1.652 | 0.682 | 71.86 | 11.9 |
| 10.5 | 2.29 | 2.23 | 2.28 | -0.03 | -0.23 | 0.36 | 2.15 | 2.26 | 2.47 | 0.06 | -0.08 | 0.05 | 1.657 | 0.692 | 73.69 | 12.2 |
| 10.6 | 2.18 | 2.22 | 2.34 | -0.05 | -0.20 | 0.37 | 2.13 | 2.24 | 2.50 | 0.07 | -0.10 | 0.07 | 1.651 | 0.694 | 74.53 | 12.1 |
| 10.7 | 2.16 | 2.30 | 2.44 | -0.09 | -0.23 | 0.44 | 2.04 | 2.29 | 2.50 | 0.11 | -0.06 | 0.02 | 1.664 | 0.684 | 74.17 | 12.1 |
| 10.8 | 2.19 | 2.31 | 2.75 | -0.20 | -0.39 | 0.70 | 2.02 | 2.44 | 2.49 | 0.14 | -0.05 | -0.02 | 1.698 | 0.682 | 74.64 | 12.7 |
| 10.9 | 2.31 | 2.33 | 3.54 | -0.42 | -0.69 | 1.25 | 2.00 | 2.53 | 2.89 | 0.08 | -0.20 | 0.29 | 1.790 | 0.691 | 76.35 | 13.9 |
| 11.0 | 2.40 | 2.31 | 3.80 | -0.56 | -0.80 | 1.35 | 2.28 | 2.98 | 4.93 | -0.38 | -0.93 | 1.52 | 1.905 | 0.891 | 99.39 | 16.4 |
| 11.1 | 2.10 | 1.65 | 1.33 | -0.07 | 0.04 | 0.01 | 2.48 | 3.25 | 6.41 | -0.75 | -1.46 | 2.32 | 1.744 | 1.160 | 130.52 | 18.9 |
| 11.2 | 1.80 | 1.06 | -1.11 | 0.43 | 0.86 | -1.36 | 2.34 | 2.83 | 5.00 | -0.51 | -0.99 | 1.65 | 1.418 | 1.196 | 135.73 | 21.2 |
| 11.3 | 1.81 | 1.11 | -1.17 | 0.47 | 0.88 | -1.48 | 2.09 | 2.25 | 2.75 | -0.09 | -0.26 | 0.37 | 1.229 | 0.962 | 110.18 | 22.2 |
| 11.4 | 1.91 | 1.36 | -0.20 | 0.32 | 0.57 | -0.93 | 2.09 | 2.10 | 2.01 | 0.07 | -0.02 | -0.09 | 1.290 | 0.801 | 92.55 | 17.8 |
| 11.5 | 1.91 | 1.51 | 0.31 | 0.20 | 0.42 | -0.60 | 2.10 | 2.12 | 1.97 | 0.11 | 0.00 | -0.15 | 1.351 | 0.763 | 88.97 | 14.2 |
| 12.0 | 1.93 | 1.47 | 0.77 | 0.20 | 0.14 | -0.15 | 2.19 | 2.37 | 1.86 | 0.18 | 0.03 | -0.13 | 1.404 | 0.763 | 92.84 | 12.3 |
| 12.5 | 1.19 | 0.92 | 0.72 | -0.03 | 0.07 | -0.05 | 2.44 | 2.25 | 1.65 | 0.24 | 0.00 | -0.08 | 1.277 | 0.828 | 104.87 | 13.0 |
| 13.0 | 0.92 | 0.63 | 0.75 | -0.11 | 0.12 | -0.18 | 2.09 | 1.88 | 1.62 | 0.08 | -0.06 | 0.02 | 1.178 | 0.790 | 104.08 | 12.3 |
| 13.5 | 0.64 | 0.68 | 0.66 | -0.10 | 0.14 | -0.07 | 1.66 | 1.50 | 1.34 | 0.05 | 0.07 | -0.09 | 1.072 | 0.699 | 95.60 | 10.4 |
| 14.0 | 0.91 | 0.83 | 0.81 | -0.07 | 0.03 | -0.04 | 1.31 | 1.13 | 1.03 | 0.01 | 0.07 | -0.07 | 1.068 | 0.543 | 77.00 | 6.6 |
| 14.5 | 1.05 | 1.06 | 1.07 | -0.08 | 0.05 | -0.03 | 1.19 | 1.00 | 0.87 | 0.01 | 0.02 | -0.04 | 1.125 | 0.453 | 66.57 | 4.7 |
| 15.0 | 1.09 | 1.21 | 1.30 | -0.08 | 0.04 | 0.01 | 1.14 | 0.99 | 0.89 | 0.00 | -0.01 | 0.01 | 1.176 | 0.428 | 65.07 | 4.4 |
| 15.5 | 1.20 | 1.37 | 1.46 | -0.06 | 0.08 | -0.02 | 1.04 | 0.91 | 0.93 | -0.03 | 0.00 | 0.03 | 1.224 | 0.391 | 61.48 | 4.1 |
| 16.0 | 1.51 | 1.71 | 1.69 | -0.03 | 0.06 | -0.02 | 0.96 | 1.02 | 1.01 | 0.00 | 0.07 | -0.03 | 1.333 | 0.374 | 60.64 | 4.5 |
| 16.5 | 1.84 | 2.04 | 2.09 | -0.10 | 0.06 | -0.07 | 1.42 | 1.43 | 1.42 | -0.06 | 0.06 | -0.02 | 1.490 | 0.479 | 80.06 | 7.3 |
| 17.0 | 1.20 | 1.49 | 1.70 | 0.02 | -0.09 | -0.01 | 2.12 | 2.09 | 2.47 | -0.16 | 0.17 | -0.09 | 1.436 | 0.776 | 133.64 | 12.1 |
| 17.5 | 0.90 | 0.89 | 1.15 | 0.09 | -0.13 | 0.00 | 1.77 | 1.97 | 2.11 | -0.11 | 0.01 | -0.01 | 1.258 | 0.775 | 137.49 | 11.8 |
| 18.0 | 0.83 | 0.79 | 0.68 | 0.04 | -0.04 | -0.02 | 1.55 | 1.71 | 1.90 | 0.06 | -0.06 | -0.02 | 1.152 | 0.747 | 136.31 | 11.2 |
| 18.5 | 0.77 | 0.79 | 0.55 | -0.02 | 0.05 | 0.04 | 1.52 | 1.63 | 1.63 | -0.07 | -0.07 | 0.02 | 1.106 | 0.720 | 135.08 | 10.8 |
| 19.0 | 0.71 | 0.71 | 0.64 | 0.04 | 0.04 | 0.00 | 1.42 | 1.59 | 1.39 | -0.14 | -0.02 | 0.01 | 1.074 | 0.683 | 131.53 | 9.9 |
| 19.5 | 0.72 | 0.70 | 0.74 | 0.18 | 0.01 | -0.02 | 1.23 | 1.46 | 1.39 | 0.01 | -0.01 | -0.01 | 1.063 | 0.640 | 126.54 | 9.0 |
| 20.0 | 0.86 | 0.75 | 0.74 | 0.15 | 0.01 | 0.00 | 1.36 | 1.58 | 1.48 | 0.10 | -0.03 | -0.05 | 1.108 | 0.665 | 134.85 | 9.3 |
| 20.5 | 0.66 | 0.54 | 0.70 | 0.01 | 0.01 | 0.00 | 1.51 | 1.65 | 1.53 | 0.21 | 0.00 | 0.00 | 1.076 | 0.726 | 150.80 | 11.0 |
| 21.0 | 0.40 | 0.34 | 0.46 | -0.06 | 0.01 | -0.10 | 1.46 | 1.57 | 1.63 | 0.15 | -0.01 | 0.00 | 1.000 | 0.776 | 165.22 | 13.1 |
| 21.5 | 0.28 | 0.15 | 0.21 | -0.11 | 0.01 | 0.03 | 1.30 | 1.37 | 1.58 | 0.05 | -0.02 | -0.02 | 0.906 | 0.780 | 170.00 | 14.6 |
| 22.0 | 0.21 | 0.02 | 0.07 | -0.10 | 0.00 | 0.02 | 1.21 | 1.23 | 1.38 | 0.02 | 0.00 | -0.06 | 0.828 | 0.767 | 171.10 | 15.8 |
| 22.5 | 0.11 | -0.03 | -0.05 | -0.09 | 0.00 | 0.01 | 1.02 | 0.98 | 1.15 | -0.01 | -0.02 | -0.05 | 0.728 | 0.721 | 164.36 | 17.0 |
| 23.0 | 0.20 | 0.11 | -0.07 | -0.09 | 0.03 | 0.03 | 0.83 | 0.87 | 0.95 | -0.05 | -0.01 | -0.03 | 0.695 | 0.636 | 148.32 | 15.4 |
| 23.5 | 0.18 | 0.11 | 0.03 | -0.03 | 0.02 | 0.03 | 0.74 | 0.74 | 0.74 | -0.05 | -0.02 | 0.00 | 0.652 | 0.566 | 134.79 | 14.6 |
| 24.0 | 0.26 | 0.17 | 0.14 | -0.01 | 0.03 | 0.03 | 0.65 | 0.64 | 0.65 | -0.03 | -0.01 | 0.00 | 0.656 | 0.493 | 119.86 | 12.2 |
| 24.5 | 0.31 | 0.26 | 0.19 | -0.01 | 0.02 | 0.02 | 0.62 | 0.59 | 0.64 | -0.03 | 0.00 | 0.01 | 0.679 | 0.455 | 112.88 | 10.3 |
| 25.0 | 0.33 | 0.30 | 0.22 | 0.00 | 0.02 | 0.01 | 0.61 | 0.59 | 0.62 | -0.01 | -0.02 | 0.01 | 0.689 | 0.442 | 111.90 | 9.6 |

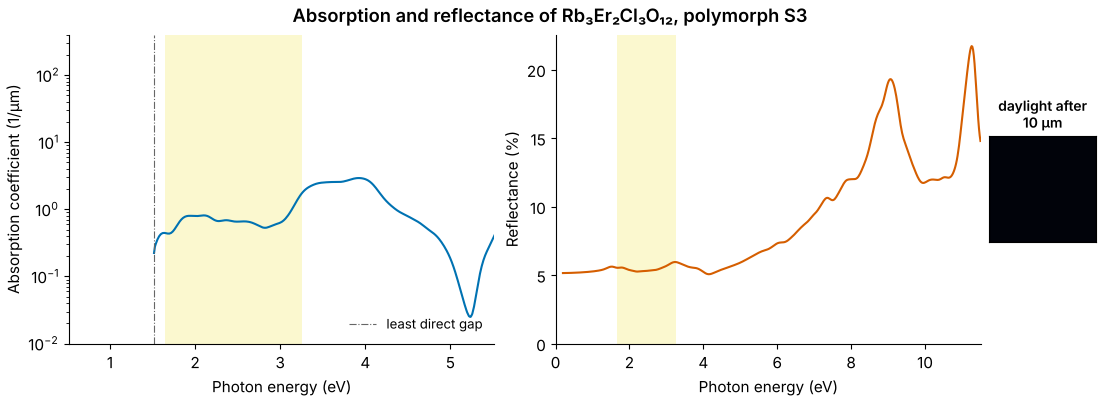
The absorption coefficient of the mean permittivity (left), and the reflectance face on as a mean over polarisations, smoothed by 0.05 eV (middle), moved up by 1.40 eV to HSE06's gap. Yellow marks the visible range. The square is the colour of daylight after 10 µm of the crystal, with no loss to reflection.

Daylight that has passed 10 µm of the crystal has the CIELAB coordinates L* 1, a* 1, b* -3, which is black. With no shift it has L* 0, a* 0, b* 0, which is black. Daylight and the eye are the CIE's standards, D65 and the observer of 1931.

These are the most prominent peaks of the mean ε₂ between bands below 12 eV, after smoothing by 0.1 eV. The shares are those of the transitions within 0.25 eV of each, by the shells on which they start and end.

| Energy (eV) | ε₂ | Largest shares |
| --- | --- | --- |
| 3.84 | 0.23 | Cl p → O p 54% and O p → O p 27% |
| 9.08 | 3.67 | O p → O p 50% and O p → Er d 11% |
| 11.10 | 3.54 | O p → O p 24%, O p → Er d 13% and Cl p → Er d 9% |

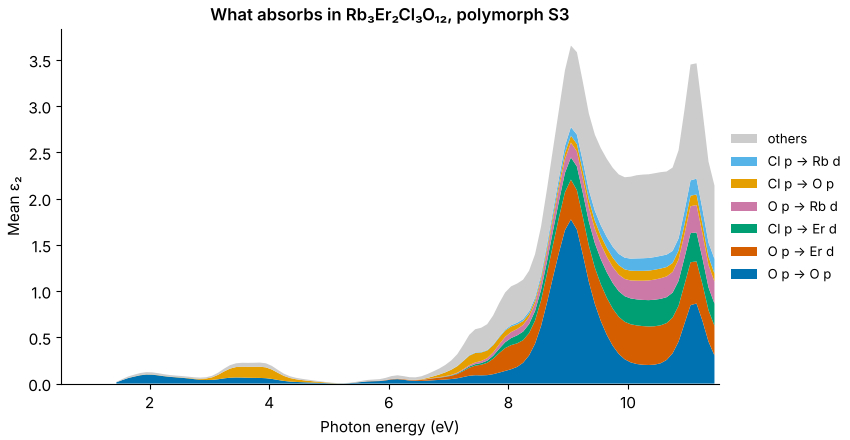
The mean ε₂, moved up by 1.40 eV to HSE06's gap, smoothed by 0.1 eV and split by the shells on which its transitions start and end. The shares are those at the coarser mesh's points, by the states' weights in the atoms' spheres.

#### Energy loss and films

A fast electron loses energy in proportion to −Im(1/ε), which peaks at a plasmon, where ε₁ passes through zero. A peak at which ε₁ stays far from zero comes from transitions between bands, and the main plasmon can lie above the range shown. Local fields, which are left out, move such peaks, and transitions above 30 eV count here only by their static part. The curve is highest near the end of its range, and isn't reliable there, since local fields can damp such a rise strongly and the calculated bands are running out.

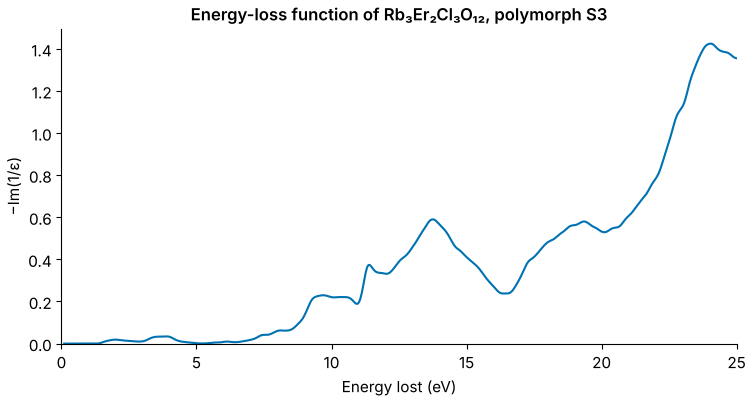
The loss function of the mean permittivity, as fast electrons would see it at small angles, moved up by 1.40 eV to HSE06's gap, smoothed by 0.1 eV.

| Peak (eV) | −Im(1/ε) | ε₁ there | ε₂ there |
| --- | --- | --- | --- |
| 13.74 | 0.59 | 0.71 | 1.29 |

A free-standing film of thickness d passes the share |(1 − r²) e^(iδ) / (1 − r² e^(2iδ))|² of the light, with r = (√ε − 1)/(√ε + 1) and δ = 2π √ε d/λ. The table gives it in %, for the mean permittivity.

| Wavelength (nm) | 50 nm | 200 nm | 1000 nm |
| --- | --- | --- | --- |
| 193 | 92.0 | 64.5 | 26.1 |
| 248 | 82.5 | 79.7 | 73.7 |
| 355 | 71.4 | 56.3 | 7.4 |
| 405 | 78.0 | 71.4 | 45.2 |
| 486 | 82.0 | 75.1 | 44.2 |
| 589 | 84.0 | 82.1 | 38.2 |
| 656 | 85.1 | 84.1 | 42.7 |
| 1064 | 95.3 | 82.3 | 100.0 |
| 1550 | 97.7 | 82.3 | 99.3 |
| 2500 | 99.1 | 89.5 | 88.5 |

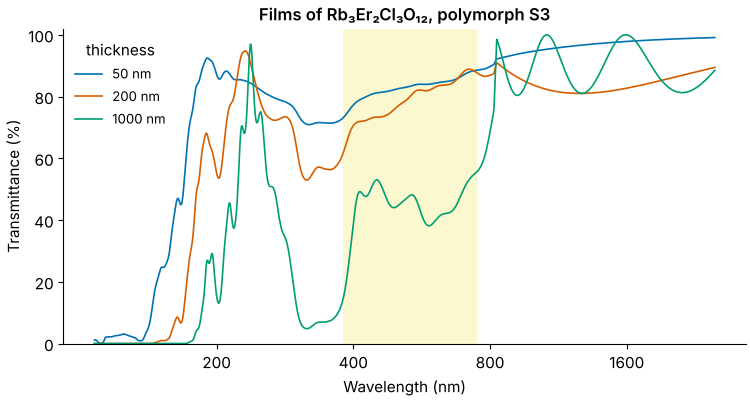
The transmittance of free-standing films of fine grains, with their interference fringes, moved up by 1.40 eV to HSE06's gap. Yellow marks the visible range.

#### Refractive index

Under the gap the principal indices are the roots of the tensor's eigenvalues, and the birefringence is the greatest less the least. The lattice's part, which lowers the index in the infrared, is left out.

| Wavelength (nm) | Least | Middle | Greatest | Mean | Birefringence |
| --- | --- | --- | --- | --- | --- |
| 1064 | 1.541 | 1.591 | 1.665 | 1.599 | 0.123 |
| 1550 | 1.537 | 1.586 | 1.651 | 1.591 | 0.114 |
| 2500 | 1.535 | 1.583 | 1.645 | 1.588 | 0.110 |
| 5000 | 1.534 | 1.582 | 1.643 | 1.586 | 0.109 |

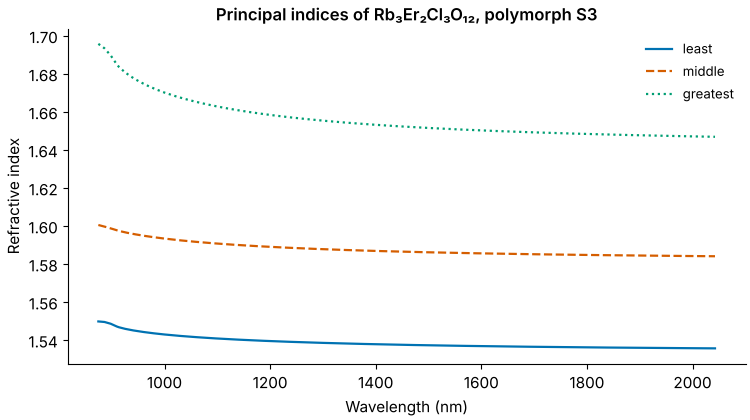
The three principal refractive indices where the crystal doesn't absorb by direct transitions, moved up by 1.40 eV to HSE06's gap. The lattice's part is left out.

Up to 1.14 eV the mean permittivity fits Sellmeier's form n² = 2.3988 + 0.1183 λ²/(λ² − 0.29996), with λ in µm, and misses by 6.2e-05 as a root mean square. From it come the group index, n − λ dn/dλ, and the dispersion of the group velocity, λ³/(2πc²) d²n/dλ². The lattice's part, which turns the dispersion negative in the infrared, is left out.

| Wavelength (nm) | Index | Group index | Dispersion (fs²/mm) |
| --- | --- | --- | --- |
| 1550 | 1.592 | 1.604 | 119 |
| 2500 | 1.588 | 1.592 | 56 |

#### As a solar absorber

A film of thickness d with a mirror behind it absorbs the share 1 − exp(−2αd) of each energy in the standard spectrum AM1.5G (ASTM G173, 1000 W/m²), which gives its short-circuit current J. Its dark current is taken as the emission of a perfect absorber with its gap of 1.5028 eV, without spin–orbit coupling, at 300 K: J₀ = 2πq (kT)³ (x² + 2x + 2) exp(−x)/(h³c²) = 5.43e-20 mA/cm², with q the electron's charge and x the gap over kT. So a weak edge lowers the current, and isn't allowed to raise the open-circuit voltage, V = kT ln(J/J₀ + 1)/q. The efficiency is the greatest power on the diode's curve, J × V × the fill factor, over the sunlight's. All the sunlight above the gap would give 28.9 mA/cm² and 32.1%, which is Shockley and Queisser's limit. Defects, reflection and transport are left out.

| Thickness (nm) | J (mA/cm²) | Share of the light above the gap (%) | V (V) | Fill factor | Efficiency (%) |
| --- | --- | --- | --- | --- | --- |
| 50 | 1.87 | 6 | 1.163 | 0.895 | 1.9 |
| 100 | 3.58 | 12 | 1.180 | 0.896 | 3.8 |
| 200 | 6.62 | 23 | 1.196 | 0.897 | 7.1 |
| 500 | 13.44 | 47 | 1.214 | 0.899 | 14.7 |
| 1000 | 20.12 | 70 | 1.224 | 0.899 | 22.1 |
| 2000 | 25.62 | 89 | 1.231 | 0.900 | 28.4 |
| 5000 | 28.22 | 98 | 1.233 | 0.900 | 31.3 |

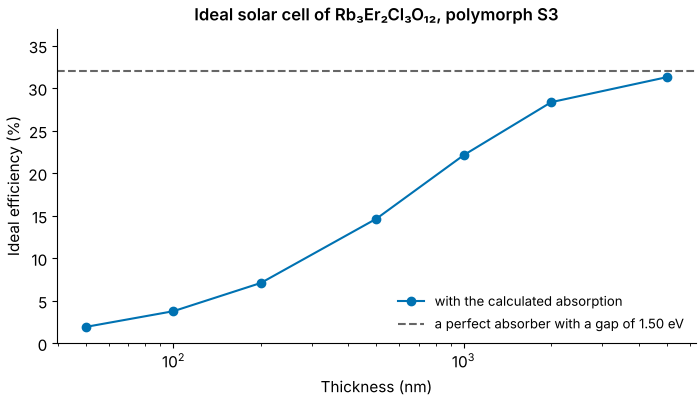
An ideal solar cell's efficiency against the film's thickness, with two passes of the light and a perfect absorber's dark current.

#### Error bars

Each value was found again from the coarser mesh's spectrum, and with the gap raised by its own error bar. Its error bar is the root of the sum of the two changes' squares. That covers the sampling of the Brillouin zone alone, and not along a₃, where both meshes have the same count. The last column has each value with r²SCAN+rVV10's own gap, and so shows how much it hangs on the functional. Neither covers excitons, local fields or the lattice's motion.

|  | Finer mesh | Coarser mesh | Gap raised by its error bar | ± | With no shift |
| --- | --- | --- | --- | --- | --- |
| Mean electronic permittivity after the shift | 2.517 | 2.518 | 2.513 | 0.005 | 2.848 |
| Least principal permittivity | 2.353 | 2.355 | 2.349 | 0.004 | 2.575 |
| Greatest principal permittivity | 2.696 | 2.697 | 2.691 | 0.006 | 3.205 |
| Mean index at 1064 nm | 1.5993 | 1.5997 | 1.5972 | 0.0021 | – |
| Birefringence at 1064 nm without local fields | 0.1235 | 0.1224 | 0.1219 | 0.0019 | – |
| Energy at which absorption first reaches 1 per µm (eV) | 3.138 | 3.129 | 3.167 | 0.030 | 1.867 |
| Absorption 0.5 eV above the least direct gap (1/µm) | 0.79 | 0.83 | 0.81 | 0.04 | 0.24 |
| Absorption 1 eV above the least direct gap (1/µm) | 0.66 | 0.59 | 0.67 | 0.06 | 0.28 |
| Ideal solar efficiency of a 500 nm film (%) | 14.66 | 14.57 | 14.56 | 0.13 | – |
| Ideal solar efficiency of a 2 µm film (%) | 28.36 | 28.25 | 28.02 | 0.36 | – |
| Solar limit of a perfect absorber with the same gap (%) | 32.05 | 32.05 | 31.69 | 0.37 | – |
| Reflectance at 589 nm (%) | 5.30 | 5.28 | 5.32 | 0.03 | 6.23 |

The error bar of HSE06's gaps is the 0.0312 eV between its two meshes, and covers the mesh alone.

#### Limits

The run with spin–orbit coupling gave no result, because the electrons didn't settle.

The shift rests on HSE06. Another hybrid can give another gap, which the error bars don't cover.

Local fields differ between the axes, so they can change the birefringence by far more than its error bar here. A self-consistent response to a field includes them, and this spectrum doesn't.

Gaussians at a few k-points give the absorption just above the edge as separate bumps, and what they spill under the least direct gap is cut from ε₂ but kept in ε₁. So the onset and any thin film's efficiency are rough.

Transitions within an open shell (d–d or f–f), which are weak but can set a crystal's colour, aren't described by independent electrons. Nor are the multiplets and the pull of a hole left in such a shell, so an edge that starts on one is rough.

HSE06's gap may not have fully settled, since a run with more cycles gives a slightly different one. The error bars don't cover that.

```

mean index at 1064 nm: 1.616, not 1.599 (1% more)
local fields are still left out, and the other values, tables and pictures keep the first bands
wall time: 2682 s on 16 CPU cores (AMD EPYC)
```

Further known sources of error: the limited number of empty bands; the electrons' incomplete convergence.

## Carrier masses of Rb3Er2Cl3O12 (S3)

The bands are VASP's, in r²SCAN, with a Hubbard U where the polymorph has one.

The values are those of state S3, which stands for the polymorph.

### The bands

The cell, in Å, is the one relaxed in r²SCAN+rVV10, with 40 atoms. Tensors below are in its Cartesian frame, directions in square brackets are the nearest short multiples of its vectors, within 8°, and k-points are fractions of its reciprocal vectors.

```
    6.3399     0.0168    -0.0058
    0.9805     6.5344    -0.0094
    0.9827     2.0613    19.3719
```

The density was found in r²SCAN without spin–orbit coupling, in VASP, with plane waves to 500 eV on a 4×4×2 mesh. rVV10, which serves the forces, is left out. No Hubbard term is added. The moments were started parallel, which needn't be the lowest order, and the cell ended with 16.0 μB. That state is kept at every temperature. That parts the two spins' edges by 4 meV for holes and over 1.2 eV for electrons. Once heat disorders the moments both spins would count alike, which can double a band's effective density of states and add up to (k/e) ln 2 to the size of its Seebeck coefficient.

VASP printed these iterations, with the energy, its change and the residuals:

```
       N       E                     dE             d eps       ncg     rms          rms(c)
DAV:   1     0.398915281982E+04    0.39892E+04   -0.10378E+05 16920   0.136E+03
DAV:   2     0.351005910111E+03   -0.36381E+04   -0.33970E+04 23385   0.613E+02
DAV:   3    -0.482708743646E+03   -0.83371E+03   -0.78510E+03 28830   0.282E+02
DAV:   4    -0.573633955906E+03   -0.90925E+02   -0.84637E+02 30870   0.105E+02
DAV:   5    -0.581127341834E+03   -0.74934E+01   -0.71042E+01 29340   0.251E+01
DAV:   6    -0.583235568103E+03   -0.21082E+01   -0.20813E+01 31170   0.926E+00    0.912E+01
DAV:   7    -0.481013642065E+03    0.10222E+03   -0.95074E+01 27390   0.273E+01    0.639E+01
DAV:   8    -0.477407030551E+03    0.36066E+01   -0.22851E+01 28245   0.207E+01    0.429E+01
DAV:   9    -0.476952325036E+03    0.45471E+00   -0.14764E+01 29865   0.143E+01    0.209E+01
DAV:  10    -0.476442073414E+03    0.51025E+00   -0.66128E+00 28290   0.122E+01    0.157E+01
DAV:  11    -0.476439143640E+03    0.29298E-02   -0.11585E+00 28125   0.323E+00    0.104E+01
DAV:  12    -0.476213988412E+03    0.22516E+00   -0.19640E-01 30210   0.229E+00    0.932E+00
DAV:  13    -0.476070623101E+03    0.14337E+00   -0.10515E-01 28965   0.141E+00    0.474E+00
DAV:  14    -0.475944444813E+03    0.12618E+00   -0.77542E-02 28785   0.137E+00    0.511E+00
DAV:  15    -0.475917041630E+03    0.27403E-01   -0.80482E-02 28800   0.103E+00    0.229E+00
DAV:  16    -0.475839908998E+03    0.77133E-01   -0.42078E-02 27060   0.101E+00    0.574E+00
DAV:  17    -0.475833399781E+03    0.65092E-02   -0.16411E-02 26295   0.430E-01    0.398E+00
DAV:  18    -0.475798123184E+03    0.35277E-01   -0.16680E-02 28125   0.594E-01    0.109E+00
DAV:  19    -0.475758429577E+03    0.39694E-01   -0.13794E-02 26520   0.659E-01    0.433E-01
DAV:  20    -0.475714933027E+03    0.43497E-01   -0.30931E-02 26895   0.101E+00    0.108E+00
DAV:  21    -0.475706533701E+03    0.83993E-02   -0.22749E-02 27705   0.533E-01    0.843E-01
DAV:  22    -0.475702006483E+03    0.45272E-02   -0.61903E-03 27765   0.410E-01    0.776E-01
DAV:  23    -0.475701574715E+03    0.43177E-03   -0.39748E-03 27660   0.204E-01    0.436E-01
DAV:  24    -0.475701130916E+03    0.44380E-03   -0.70929E-04 24765   0.149E-01    0.518E-01
DAV:  25    -0.475701045336E+03    0.85580E-04   -0.76853E-04 24810   0.114E-01    0.298E-01
DAV:  26    -0.475701035119E+03    0.10217E-04   -0.74548E-05 14835   0.616E-02    0.271E-01
DAV:  27    -0.475701005617E+03    0.29503E-04   -0.55343E-05 13770   0.655E-02    0.852E-02
DAV:  28    -0.475700987659E+03    0.17958E-04   -0.48816E-05 14010   0.641E-02    0.357E-02
DAV:  29    -0.475700979491E+03    0.81676E-05   -0.41843E-05 12990   0.574E-02    0.305E-02
DAV:  30    -0.475700957343E+03    0.22149E-04   -0.43724E-05 12375   0.582E-02    0.193E-02
DAV:  31    -0.475700954724E+03    0.26183E-05   -0.37779E-05 11265   0.533E-02
   1 F= -.47570095E+03 E0= -.47570082E+03  d E =-.279333E-03  mag=    15.9983
```

Transport needs the bands' slopes within a few kT of each edge, which a uniform mesh smooths over where a valley is narrow. So the levels were found on an 8×6×2 mesh. No band bends sharply enough near an edge to need a finer spacing there. The mesh has 52 distinct k-points. 16 valence and 16 conduction levels come within 1.2 eV of the edges, and BoltzTraP2 fitted each by a Fourier series that reaches 93 Å in real space. The density, the levels and the fit took 3571 s on 60 CPUs (AMD EPYC).

These are the levels in eV that VASP returned at those k-points, beginning with the nearest to either edge. V1 is the highest valence level and C1 the lowest conduction level.

| k | V3 | V2 | V1 | C1 | C2 | C3 |
| --- | --- | --- | --- | --- | --- | --- |
| (0.5, 0, 0) | 0.6227 | 0.8539 | 0.8577 | 1.1124 | 1.2450 | 1.3157 |
| (0.5, 0, 0.5) | 0.6225 | 0.8539 | 0.8577 | 1.1127 | 1.2449 | 1.3157 |
| (0, 0.5, 0.5) | 0.4947 | 0.6794 | 0.6825 | 0.9558 | 1.0965 | 1.1340 |
| (0, 0.5, 0) | 0.4945 | 0.6794 | 0.6822 | 0.9560 | 1.0968 | 1.1340 |
| (0, 0.333, 0.5) | 0.5791 | 0.7085 | 0.7120 | 0.9569 | 1.0840 | 1.1284 |
| (0.375, 0, 0.5) | 0.6064 | 0.8525 | 0.8563 | 1.1006 | 1.1867 | 1.2582 |
| (0.375, 0, 0) | 0.6065 | 0.8524 | 0.8562 | 1.1001 | 1.1865 | 1.2579 |
| (0, 0.333, 0) | 0.5786 | 0.7085 | 0.7119 | 0.9574 | 1.0839 | 1.1282 |
| (0.25, 0, 0.5) | 0.5524 | 0.8504 | 0.8544 | 1.0522 | 1.1125 | 1.1731 |
| (0.25, 0, 0) | 0.5524 | 0.8504 | 0.8543 | 1.0520 | 1.1124 | 1.1729 |
| (0, 0.167, 0.5) | 0.5186 | 0.8031 | 0.8075 | 0.9606 | 1.0595 | 1.1176 |
| (0.125, 0, 0.5) | 0.4707 | 0.8486 | 0.8528 | 0.9887 | 1.0670 | 1.1244 |
| (0.125, 0, 0) | 0.4707 | 0.8486 | 0.8527 | 0.9891 | 1.0666 | 1.1243 |
| (0, 0.167, 0) | 0.5183 | 0.8030 | 0.8073 | 0.9612 | 1.0591 | 1.1175 |
| (0, 0, 0.5) | 0.4116 | 0.8476 | 0.8521 | 0.9635 | 1.0467 | 1.1125 |
| (0, 0, 0) | 0.4114 | 0.8477 | 0.8519 | 0.9642 | 1.0462 | 1.1124 |
| (0.125, −0.333, 0.5) | 0.5947 | 0.6842 | 0.6877 | 0.9809 | 1.1113 | 1.1356 |
| (0.125, −0.333, 0) | 0.5943 | 0.6842 | 0.6877 | 0.9812 | 1.1111 | 1.1354 |
| (0.125, −0.167, 0.5) | 0.4933 | 0.7980 | 0.8020 | 0.9829 | 1.0875 | 1.1285 |
| (0.125, −0.167, 0) | 0.4933 | 0.7980 | 0.8019 | 0.9834 | 1.0871 | 1.1285 |
| (0.125, 0.5, 0.5) | 0.4902 | 0.7079 | 0.7108 | 0.9836 | 1.1191 | 1.1373 |
| (0.125, 0.5, 0) | 0.4902 | 0.7080 | 0.7105 | 0.9837 | 1.1193 | 1.1374 |
| (0.125, 0.333, 0.5) | 0.5811 | 0.7442 | 0.7471 | 0.9874 | 1.0956 | 1.1379 |
| (0.125, 0.333, 0) | 0.5808 | 0.7442 | 0.7470 | 0.9877 | 1.0957 | 1.1379 |
| (0.125, 0.167, 0.5) | 0.5785 | 0.8082 | 0.8125 | 0.9904 | 1.0701 | 1.1290 |
| (0.125, 0.167, 0) | 0.5783 | 0.8083 | 0.8125 | 0.9909 | 1.0700 | 1.1290 |
| (0.25, 0.167, 0) | 0.6326 | 0.8090 | 0.8129 | 1.0626 | 1.1014 | 1.1785 |
| (0.25, 0.167, 0.5) | 0.6326 | 0.8089 | 0.8129 | 1.0625 | 1.1012 | 1.1785 |
| (0.375, 0.167, 0.5) | 0.6657 | 0.8016 | 0.8056 | 1.1049 | 1.1834 | 1.2581 |
| (0.375, 0.167, 0) | 0.6657 | 0.8016 | 0.8055 | 1.1047 | 1.1834 | 1.2581 |
| (0.5, 0.5, 0) | 0.5394 | 0.7974 | 0.8006 | 1.1380 | 1.2380 | 1.2819 |
| (0.5, 0.5, 0.5) | 0.5394 | 0.7974 | 0.8006 | 1.1379 | 1.2379 | 1.2819 |
| (0.5, 0.167, 0) | 0.6637 | 0.7939 | 0.7978 | 1.1145 | 1.2491 | 1.3067 |
| (0.5, 0.167, 0.5) | 0.6635 | 0.7939 | 0.7978 | 1.1146 | 1.2489 | 1.3066 |
| (0.25, −0.167, 0) | 0.5551 | 0.7931 | 0.7967 | 1.0464 | 1.1325 | 1.1785 |
| (0.25, −0.167, 0.5) | 0.5549 | 0.7931 | 0.7967 | 1.0463 | 1.1327 | 1.1789 |
| (0.375, −0.167, 0) | 0.6261 | 0.7910 | 0.7947 | 1.1020 | 1.1917 | 1.2684 |
| (0.375, −0.167, 0.5) | 0.6259 | 0.7911 | 0.7947 | 1.1022 | 1.1917 | 1.2688 |
| (0.375, 0.5, 0) | 0.5193 | 0.7873 | 0.7902 | 1.1312 | 1.1807 | 1.2566 |
| (0.375, 0.5, 0.5) | 0.5193 | 0.7872 | 0.7902 | 1.1311 | 1.1807 | 1.2565 |
| (0.375, 0.333, 0.5) | 0.6120 | 0.7754 | 0.7782 | 1.1210 | 1.1836 | 1.2525 |
| (0.375, 0.333, 0) | 0.6121 | 0.7753 | 0.7781 | 1.1209 | 1.1836 | 1.2525 |
| (0.25, 0.333, 0.5) | 0.5917 | 0.7711 | 0.7737 | 1.0664 | 1.1159 | 1.1886 |
| (0.25, 0.333, 0) | 0.5917 | 0.7711 | 0.7736 | 1.0666 | 1.1161 | 1.1887 |
| (0.25, −0.333, 0.5) | 0.6315 | 0.6833 | 0.6863 | 1.0496 | 1.1427 | 1.1897 |
| (0.25, −0.333, 0) | 0.6314 | 0.6833 | 0.6863 | 1.0501 | 1.1427 | 1.1896 |
| (0.5, 0.333, 0.5) | 0.6281 | 0.7577 | 0.7607 | 1.1260 | 1.2495 | 1.2873 |
| (0.5, 0.333, 0) | 0.6282 | 0.7577 | 0.7606 | 1.1259 | 1.2495 | 1.2873 |
| (0.25, 0.5, 0.5) | 0.4930 | 0.7553 | 0.7580 | 1.0601 | 1.1381 | 1.1917 |
| (0.25, 0.5, 0) | 0.4929 | 0.7553 | 0.7578 | 1.0603 | 1.1382 | 1.1919 |
| (0.375, −0.333, 0) | 0.6335 | 0.7233 | 0.7261 | 1.1135 | 1.1895 | 1.2758 |
| (0.375, −0.333, 0.5) | 0.6335 | 0.7234 | 0.7261 | 1.1135 | 1.1894 | 1.2760 |

BoltzTraP2 returned 0.8577 eV for the valence band's top and 0.9558 eV for the conduction band's bottom. Their difference is a gap of 0.098 eV, against 0.107 eV in the run that relaxed the cell, which had rVV10 and other settings. The gap is left as it is, with no hybrid's correction.

A series can swing between its points, so 40 further k-points beside the edges were calculated and kept out of the fit:

| k | V1 calculated | V1 fitted | C1 calculated | C1 fitted |
| --- | --- | --- | --- | --- |
| (0.005, 0.178, −0.015) | 0.8015 | 0.8011 | 0.9611 | 0.9610 |
| (−0.014, 0.175, 0.079) | 0.8022 | 0.8018 | 0.9608 | 0.9609 |
| (0.035, 0.135, 0.048) | 0.8233 | 0.8235 | 0.9651 | 0.9645 |
| (−0.028, 0.108, 0.205) | 0.8318 | 0.8336 | 0.9631 | 0.9632 |
| (0.005, 0.345, −0.015) | 0.7080 | 0.7086 | 0.9573 | 0.9573 |
| (−0.014, 0.342, 0.079) | 0.7042 | 0.7049 | 0.9573 | 0.9573 |
| (0.035, 0.301, 0.048) | 0.7358 | 0.7353 | 0.9612 | 0.9606 |
| (−0.028, 0.274, 0.205) | 0.7412 | 0.7366 | 0.9588 | 0.9589 |
| (0.005, 0.345, 0.486) | 0.7082 | 0.7087 | 0.9569 | 0.9569 |
| (−0.014, 0.342, −0.421) | 0.7042 | 0.7050 | 0.9569 | 0.9569 |
| (0.035, 0.301, −0.452) | 0.7358 | 0.7354 | 0.9607 | 0.9601 |
| (−0.028, 0.274, −0.295) | 0.7412 | 0.7366 | 0.9588 | 0.9587 |
| (0.005, −0.488, −0.015) | 0.6821 | 0.6822 | 0.9560 | 0.9560 |
| (−0.014, −0.491, 0.079) | 0.6831 | 0.6832 | 0.9564 | 0.9563 |
| (0.035, 0.468, 0.048) | 0.6895 | 0.6889 | 0.9584 | 0.9583 |
| (−0.028, 0.441, 0.205) | 0.6797 | 0.6824 | 0.9573 | 0.9572 |
| (0.005, −0.488, 0.486) | 0.6824 | 0.6825 | 0.9559 | 0.9558 |
| (−0.014, −0.491, −0.421) | 0.6835 | 0.6834 | 0.9562 | 0.9562 |
| (0.035, 0.468, −0.452) | 0.6898 | 0.6892 | 0.9583 | 0.9582 |
| (−0.028, 0.441, −0.295) | 0.6797 | 0.6825 | 0.9572 | 0.9571 |
| (0.255, 0.012, −0.015) | 0.8546 | 0.8535 | 1.0556 | 1.0554 |
| (0.236, 0.009, 0.079) | 0.8543 | 0.8536 | 1.0449 | 1.0452 |
| (0.285, −0.032, 0.048) | 0.8515 | 0.8546 | 1.0689 | 1.0678 |
| (0.222, −0.059, 0.205) | 0.8450 | 0.8503 | 1.0337 | 1.0341 |
| (0.38, 0.012, −0.015) | 0.8564 | 0.8554 | 1.1012 | 1.1014 |
| (0.361, 0.009, 0.079) | 0.8561 | 0.8554 | 1.0971 | 1.0967 |
| (0.41, −0.032, 0.048) | 0.8540 | 0.8552 | 1.1065 | 1.1068 |
| (0.347, −0.059, 0.205) | 0.8467 | 0.8503 | 1.0930 | 1.0919 |
| (0.38, 0.012, 0.486) | 0.8564 | 0.8555 | 1.1017 | 1.1019 |
| (0.361, 0.009, −0.421) | 0.8562 | 0.8555 | 1.0974 | 1.0971 |
| (0.41, −0.032, −0.452) | 0.8540 | 0.8552 | 1.1068 | 1.1072 |
| (0.347, −0.059, −0.295) | 0.8466 | 0.8503 | 1.0928 | 1.0920 |
| (−0.495, 0.012, −0.015) | 0.8573 | 0.8573 | 1.1124 | 1.1124 |
| (0.486, 0.009, 0.079) | 0.8575 | 0.8573 | 1.1122 | 1.1123 |
| (−0.465, −0.032, 0.048) | 0.8555 | 0.8541 | 1.1114 | 1.1116 |
| (0.472, −0.059, 0.205) | 0.8495 | 0.8486 | 1.1123 | 1.1126 |
| (−0.495, 0.012, 0.486) | 0.8573 | 0.8573 | 1.1127 | 1.1127 |
| (0.486, 0.009, −0.421) | 0.8575 | 0.8573 | 1.1125 | 1.1126 |
| (−0.465, −0.032, −0.452) | 0.8555 | 0.8542 | 1.1117 | 1.1119 |
| (0.472, −0.059, −0.295) | 0.8495 | 0.8486 | 1.1122 | 1.1126 |

Over all the bands, weighted by how near each level is to its edge, the root mean square miss is 1.9 meV. The series doesn't overshoot the calculated edges.

### Valleys and band edges

A valley is a minimum of a band's distance from the gap. Minima with a barrier of under 15 meV between them count as one valley, which is placed at a point of symmetry if it holds one, and its depth is that of its lowest point. These lie within 0.3 eV of their edge. Copies are those that symmetry makes, less any that are joined in that way, and more copies or bands hold more carriers at the same energy. Each band here holds one electron to a cell, since the two spins are counted apart.

| Carriers | k | Depth (eV) | Copies | Bands |
| --- | --- | --- | --- | --- |
| holes | (0.5, 0, 0.5) | 0.000 | 1 | 2 |
| holes | (0.5, 0.5, 0.5) | 0.057 | 1 | 1 |
| holes | (0.5, 0.5, 0) | 0.060 | 1 | 1 |
| holes | (−0.433, −0.2, 0) | 0.185 | 2 | 1 |
| holes | (−0.45, −0.2, 0.5) | 0.188 | 2 | 1 |
| electrons | (0, 0.5, 0.5) | 0.000 | 1 | 1 |
| electrons | (0, 0, 0) | 0.090 | 1 | 1 |
| electrons | (0, 0, 0) | 0.157 | 1 | 1 |
| electrons | (0, 0.5, 0) | 0.262 | 1 | 1 |

The highest valence band is 0.18 eV wide among the calculated points, and the lowest conduction band 0.18 eV.

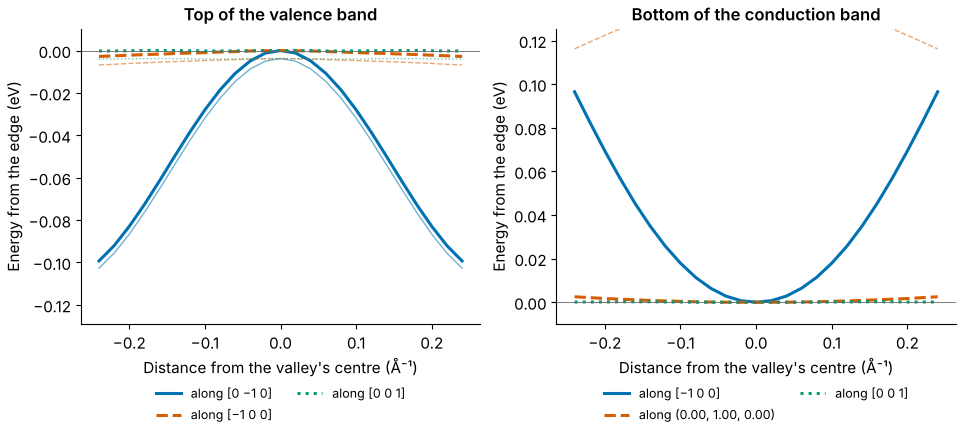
The interpolated bands of Rb3Er2Cl3O12 (S3) near each edge, in r²SCAN, along the three principal axes of that side's conductivity. Thick lines are the band at the edge, and thin ones any of the next three that come into view. The two panels have their own scales.

The band at the holes' edge, in eV from that edge, through k = (0.5, 0, 0.5):

| Distance (Å⁻¹) | Along [0 −1 0] | Along [−1 0 0] | Along [0 0 1] |
| --- | --- | --- | --- |
| −0.24 | −0.0993 | −0.0028 | −0.0002 |
| −0.22 | −0.0921 | −0.0025 | −0.0002 |
| −0.20 | −0.0830 | −0.0022 | −0.0001 |
| −0.18 | −0.0727 | −0.0019 | 0.0000 |
| −0.16 | −0.0615 | −0.0017 | 0.0000 |
| −0.14 | −0.0499 | −0.0014 | 0.0000 |
| −0.12 | −0.0386 | −0.0012 | −0.0001 |
| −0.10 | −0.0280 | −0.0010 | −0.0002 |
| −0.08 | −0.0186 | −0.0007 | −0.0002 |
| −0.06 | −0.0108 | −0.0005 | −0.0002 |
| −0.04 | −0.0049 | −0.0002 | −0.0001 |
| −0.02 | −0.0012 | −0.0001 | 0.0000 |
| 0.00 | 0.0000 | 0.0000 | 0.0000 |
| 0.02 | −0.0012 | −0.0001 | 0.0000 |
| 0.04 | −0.0049 | −0.0002 | −0.0001 |
| 0.06 | −0.0108 | −0.0005 | −0.0002 |
| 0.08 | −0.0186 | −0.0007 | −0.0002 |
| 0.10 | −0.0280 | −0.0010 | −0.0002 |
| 0.12 | −0.0386 | −0.0012 | −0.0001 |
| 0.14 | −0.0499 | −0.0014 | 0.0000 |
| 0.16 | −0.0615 | −0.0017 | 0.0000 |
| 0.18 | −0.0727 | −0.0019 | 0.0000 |
| 0.20 | −0.0830 | −0.0022 | −0.0001 |
| 0.22 | −0.0921 | −0.0025 | −0.0002 |
| 0.24 | −0.0993 | −0.0028 | −0.0002 |

Its rise is its mean move away from the gap at ±0.04 Å⁻¹, and a parabola has m/mₑ = 3.81 eV Å² × k² over that rise. These masses are the fitted series' at this one point, and the next section's average over all the warm carriers.

| Along | Rise (meV) | Mass (mₑ) |
| --- | --- | --- |
| [0 −1 0] | 4.90 | 1.2 |
| [−1 0 0] | 0.20 | flat |
| [0 0 1] | 0.10 | flat |

The band at the electrons' edge, in eV from that edge, through k = (0, 0.5, 0.5):

| Distance (Å⁻¹) | Along [−1 0 0] | Along (0.00, 1.00, 0.00) | Along [0 0 1] |
| --- | --- | --- | --- |
| −0.24 | 0.0965 | 0.0025 | 0.0001 |
| −0.22 | 0.0827 | 0.0021 | 0.0001 |
| −0.20 | 0.0694 | 0.0017 | 0.0001 |
| −0.18 | 0.0569 | 0.0014 | 0.0002 |
| −0.16 | 0.0453 | 0.0011 | 0.0002 |
| −0.14 | 0.0349 | 0.0008 | 0.0002 |
| −0.12 | 0.0257 | 0.0006 | 0.0001 |
| −0.10 | 0.0179 | 0.0004 | 0.0001 |
| −0.08 | 0.0114 | 0.0002 | 0.0000 |
| −0.06 | 0.0064 | 0.0001 | 0.0000 |
| −0.04 | 0.0028 | 0.0000 | 0.0000 |
| −0.02 | 0.0007 | 0.0000 | 0.0000 |
| 0.00 | 0.0000 | 0.0000 | 0.0000 |
| 0.02 | 0.0007 | 0.0000 | 0.0000 |
| 0.04 | 0.0028 | 0.0000 | 0.0000 |
| 0.06 | 0.0064 | 0.0001 | 0.0000 |
| 0.08 | 0.0114 | 0.0002 | 0.0000 |
| 0.10 | 0.0179 | 0.0004 | 0.0001 |
| 0.12 | 0.0257 | 0.0006 | 0.0001 |
| 0.14 | 0.0349 | 0.0008 | 0.0002 |
| 0.16 | 0.0453 | 0.0011 | 0.0002 |
| 0.18 | 0.0569 | 0.0014 | 0.0002 |
| 0.20 | 0.0694 | 0.0017 | 0.0001 |
| 0.22 | 0.0827 | 0.0021 | 0.0001 |
| 0.24 | 0.0965 | 0.0025 | 0.0001 |

Its rises and masses are found in the same way.

| Along | Rise (meV) | Mass (mₑ) |
| --- | --- | --- |
| [−1 0 0] | 2.80 | 2.2 |
| (0.00, 1.00, 0.00) | 0.00 | flat |
| [0 0 1] | 0.00 | flat |

### Effective masses

The mass that counts for conduction averages over every valley and band that the carriers occupy. With one time τ between collisions, σ = ne²τ/m, so the calculated σ/τ and n give the tensor 1/m without any knowledge of τ.

For holes at 300 K, BoltzTraP2 returned these densities and conductivities, with σ/τ in 10¹⁶ S/(m s):

| Fermi level into the band (eV) | Holes per cm³ | xx | xy | xz | yy | yz | zz |
| --- | --- | --- | --- | --- | --- | --- | --- |
| −0.270 | 1.34×10¹⁶ | 0.0007 | 0.0021 | 0.0000 | 0.0175 | 0.0000 | 0.0000 |
| −0.250 | 2.90×10¹⁶ | 0.0015 | 0.0044 | 0.0000 | 0.0378 | −0.0001 | 0.0000 |
| −0.230 | 6.28×10¹⁶ | 0.0033 | 0.0096 | 0.0000 | 0.0820 | −0.0001 | 0.0000 |
| −0.210 | 1.36×10¹⁷ | 0.0071 | 0.0209 | 0.0000 | 0.1778 | −0.0003 | 0.0000 |
| −0.190 | 2.95×10¹⁷ | 0.0154 | 0.0453 | −0.0001 | 0.3853 | −0.0005 | 0.0000 |
| −0.170 | 6.40×10¹⁷ | 0.0335 | 0.0981 | −0.0002 | 0.8348 | −0.0012 | 0.0000 |
| −0.150 | 1.39×10¹⁸ | 0.0725 | 0.2124 | −0.0003 | 1.8077 | −0.0026 | 0.0001 |
| −0.130 | 3.00×10¹⁸ | 0.1569 | 0.4592 | −0.0007 | 3.9095 | −0.0055 | 0.0001 |
| −0.110 | 6.47×10¹⁸ | 0.3391 | 0.9898 | −0.0016 | 8.4328 | −0.0120 | 0.0003 |
| −0.090 | 1.39×10¹⁹ | 0.7303 | 2.1193 | −0.0034 | 18.0873 | −0.0257 | 0.0006 |
| −0.070 | 2.96×10¹⁹ | 1.5618 | 4.4752 | −0.0073 | 38.3370 | −0.0544 | 0.0014 |
| −0.050 | 6.16×10¹⁹ | 3.2922 | 9.1838 | −0.0150 | 79.3124 | −0.1125 | 0.0028 |

Between those rows, the 4.7×10¹⁹ holes per cm³ of a net doping of 10¹⁷ have this σ/τ, in the same unit:

```
    2.471748     6.980412    -0.011358
    6.980412    60.059116    -0.085188
   -0.011358    -0.085188     0.002121
```

Dividing by ne²/mₑ = 131.0, also in that unit, gives 1/m in 1/mₑ:

```
    0.01886     0.05327    -0.00009
    0.05327     0.45831    -0.00065
   -0.00009    -0.00065     0.00002
```

Its principal masses are 2.2 along [0 1 0], over 30 along [1 0 0] and over 30 along [0 0 1]. The conductivity mass of grains side by side is their harmonic mean, 6.29 mₑ. The Fermi level lies 0.058 eV from the edge, inside the gap, where one parabolic band of free electrons would hold 2.59×10¹⁸ per cm³. The density-of-states mass is therefore (4.65×10¹⁹/2.59×10¹⁸)^(2/3) = 6.85 mₑ.

With four different tenths of the k-points left out of the fit, though never the two at the edges, the conductivity mass is 6.274, 6.290, 6.234 and 6.294. Its largest change, 0.053 mₑ, is taken as the error from the sampling.

For electrons at 300 K, BoltzTraP2 returned these densities and conductivities, with σ/τ in 10¹⁶ S/(m s):

| Fermi level into the band (eV) | Electrons per cm³ | xx | xy | xz | yy | yz | zz |
| --- | --- | --- | --- | --- | --- | --- | --- |
| −0.258 | 1.15×10¹⁶ | 0.0137 | −0.0001 | 0.0000 | 0.0001 | 0.0000 | 0.0000 |
| −0.238 | 2.49×10¹⁶ | 0.0297 | −0.0001 | 0.0000 | 0.0003 | 0.0000 | 0.0000 |
| −0.218 | 5.40×10¹⁶ | 0.0643 | −0.0003 | −0.0001 | 0.0006 | 0.0000 | 0.0000 |
| −0.198 | 1.17×10¹⁷ | 0.1393 | −0.0006 | −0.0001 | 0.0012 | 0.0000 | 0.0000 |
| −0.178 | 2.54×10¹⁷ | 0.3019 | −0.0012 | −0.0003 | 0.0026 | 0.0000 | 0.0000 |
| −0.158 | 5.49×10¹⁷ | 0.6538 | −0.0026 | −0.0006 | 0.0056 | 0.0000 | 0.0001 |
| −0.138 | 1.19×10¹⁸ | 1.4149 | −0.0056 | −0.0013 | 0.0122 | 0.0000 | 0.0002 |
| −0.118 | 2.57×10¹⁸ | 3.0558 | −0.0121 | −0.0028 | 0.0264 | 0.0000 | 0.0004 |
| −0.098 | 5.53×10¹⁸ | 6.5720 | −0.0259 | −0.0060 | 0.0567 | 0.0000 | 0.0008 |
| −0.078 | 1.18×10¹⁹ | 14.0092 | −0.0550 | −0.0127 | 0.1211 | 0.0000 | 0.0017 |
| −0.058 | 2.47×10¹⁹ | 29.3187 | −0.1145 | −0.0267 | 0.2544 | 0.0001 | 0.0034 |
| −0.038 | 5.02×10¹⁹ | 59.1809 | −0.2292 | −0.0538 | 0.5191 | 0.0001 | 0.0064 |
| −0.018 | 9.60×10¹⁹ | 111.9760 | −0.4330 | −0.1019 | 1.0128 | −0.0001 | 0.0107 |

Between those rows, the 4.7×10¹⁹ electrons per cm³ of a net doping of 10¹⁷ have this σ/τ, in the same unit:

```
   54.850884    -0.212635    -0.049909
   -0.212635     0.480436     0.000060
   -0.049909     0.000060     0.005957
```

Dividing by ne²/mₑ = 131.0, also in that unit, gives 1/m in 1/mₑ:

```
    0.41858    -0.00162    -0.00038
   -0.00162     0.00367     0.00000
   -0.00038     0.00000     0.00005
```

Its principal masses are 2.4 along [1 0 0], over 30 along (0.00, 1.00, 0.00) and over 30 along [0 0 1]. The conductivity mass of grains side by side is their harmonic mean, 7.10 mₑ. The Fermi level lies 0.040 eV from the edge, inside the gap, where one parabolic band of free electrons would hold 4.92×10¹⁸ per cm³. The density-of-states mass is therefore (4.65×10¹⁹/4.92×10¹⁸)^(2/3) = 4.47 mₑ.

With four different tenths of the k-points left out of the fit, though never the two at the edges, the conductivity mass is 7.102, 7.078, 7.092 and 7.070. Its largest change, 0.034 mₑ, is taken as the error from the sampling. BoltzTraP2's four fits and sums, for both carriers, took 14 s on 4 CPUs (AMD EPYC).

Hotter carriers reach further from the edge, where a band is no longer a parabola and other valleys begin:

| Carriers | T (K) | Lightest | Middle | Heaviest | Conductivity mass | Density-of-states mass |
| --- | --- | --- | --- | --- | --- | --- |
| holes | 300 | 2.15 | over 30 | over 30 | 6.29 | 6.85 |
| holes | 600 | 3.27 | over 30 | over 30 | 9.04 | 5.01 |
| holes | 900 | 4.49 | over 30 | over 30 | 11.8 | 4.14 |
| electrons | 300 | 2.39 | over 30 | over 30 | 7.10 | 4.47 |
| electrons | 600 | 3.55 | over 30 | over 30 | 10.4 | 3.37 |
| electrons | 900 | 5.24 | over 30 | over 30 | 15.2 | 3.13 |

### The undoped crystal

A band holds carriers as N = 2(m kT/2πħ²)^(3/2) levels at its edge would, with m the density-of-states mass above. Heat then excites nᵢ = √(N_c N_v) exp(−E_g/2kT) of each kind. The gap is 0.098 eV, as these bands have it, with no hybrid's correction, which may make nᵢ too high, and is kept at its value for atoms at rest.

| T (K) | N_c (per cm³) | N_v (per cm³) | E_g/2kT | nᵢ (per cm³) | Fermi level above the valence top (eV) |
| --- | --- | --- | --- | --- | --- |
| 300 | 2.37×10²⁰ | 4.50×10²⁰ | 1.90 | 4.90×10¹⁹ | 0.057 |
| 600 | 4.39×10²⁰ | 7.95×10²⁰ | 0.95 | 2.29×10²⁰ | 0.064 |
| 900 | 7.23×10²⁰ | 1.10×10²¹ | 0.63 | 4.74×10²⁰ | 0.065 |

### Limits

A mass's error bar is its largest change when a tenth of the k-points is left out of the fit. That covers the sampling alone, and not the functional or the model. Heat excites so many carriers across this gap that a net doping of 10¹⁷ means 4.7×10¹⁹ holes or 4.7×10¹⁹ electrons per cm³ at 300 K, and the masses are for those. Spin–orbit coupling is left out of S3, though heavy elements make up much of a band edge in the run that relaxed the cell, so that side's mass is uncertain. Any open shell's filling is the one in which the run settled, and wasn't compared with others. The 4f electrons are held in the core, so their levels and moments, which may trap or scatter carriers, are left out. No Boltzmann mobility is given. Moments that heat has disordered would scatter the carriers and change their bands, which this calculation leaves out. Whether the crystal can be doped is a question for its defects.
